# Simulated properties of ErAs3O9, polymorph S1

The nominal charges in ErAs3O9 are Er +3, As +5 and O -2. A structure search gave the polymorphs and their orderings their names. “The learned potential” is the interatomic potential of that search. PET-MAD and PET-OMat are open learned potentials, and are named wherever they're used. Our DFT code, like VASP, is a plane-wave DFT code. r²SCAN+EpsX is a hybrid whose share of exact exchange is set by the crystal's calculated ε∞. These logs supplement a report on the compound, whose other calculations supply the inputs that aren't derived here.

S1, an ordered state, as relaxed in r²SCAN+rVV10 with no U, in fractional coordinates:
R-3m; a 8.357, b 8.357, c 14.693, α 90.0, β 90.0, γ 120.0
Er 6c 0.333 0.667 0.998
As 18g 0.333 0.335 0.167
O 18h 0.128 0.255 0.100
O 18h 0.210 0.420 0.903
O 18h 0.211 0.422 0.240
Er has 6 O at 2.26–2.27 Å; As has 6 O at 1.80–1.87 Å.
By those neighbours, no two Er share an anion; the As polyhedra share edges with one another and form sheets. All the bonds between cations and anions together form a three-dimensional network.

A calculation below may use another cell or other axes, or relax the structure again.

## Magnetism of ErAs3O9, polymorph S1

These runs look for the magnetic ground state. They fix a Hubbard U, try several fillings of the open shells, and go on to compare spin orders where there are any to compare.

Starting structure, polymorph S1, as r²SCAN+rVV10 relaxed it
atoms  volume (Å³ an atom)
26     11.393

Our DFT code, linear response in r²SCAN+U, polymorph S1, in a first state, with U in = Er 4.0 eV, cell repeated 1×1×1
Crystal: 26 atoms, lattice volume = 296.205 Å³
Er (atom 24 and its equivalents): n₀ = 10.9964, χ₀ = -0.0125 eV⁻¹, χ = -0.0124 eV⁻¹, U = 0.752 eV

Mean energy of the shell's filled levels (eV), polymorph S1, and the U at which r²SCAN+U meets HSE06: U in + (HSE06 − at U in) / (at U in + 1 − at U in)
element  measured from                      HSE06   at U in  at U in + 1  U (eV)
Er       the mean of the filled O p levels  -0.852  -1.212   -1.764       3.35

Our DFT code, linear response in r²SCAN+U, polymorph S1, in the lowest state of the search below, with U in = Er 3.35 eV, cell repeated 1×1×1
Crystal: 26 atoms, lattice volume = 296.205 Å³
Er (atom 24 and its equivalents): n₀ = 10.9991, χ₀ = -0.0141 eV⁻¹, χ = -0.0140 eV⁻¹, U = 0.569 eV

Mean energy of the shell's filled levels (eV), polymorph S1, and the U at which r²SCAN+U meets HSE06: U in + (HSE06 − at U in) / (at U in + 1 − at U in)
element  measured from                      HSE06   at U in  at U in + 1  U (eV)
Er       the mean of the filled O p levels  -0.852  -0.849   -1.405       3.36

U by element, polymorph S1. The U used comes from the state before the last search, as the mean over that element's sites, and the last column is how far it moves when recalculated in that search's lowest state
element  U used (eV)  from              change (eV)
Er       3.35         matched to HSE06  0.01

Occupation-matrix control in r²SCAN+U, polymorph S1, Er with 11 electrons: 63 of 63 starts converged, and the lowest 42 end within 1 meV an ion of each other.

above lowest (eV an ion)  gap (eV)  moments (μB)
0.0000                    4.21      Er +2.97,+2.97

Our DFT code, U-ramping in r²SCAN+U, polymorph S1 (some columns)
ramp step   1: up U = 0.0000 eV  F+E_penalty+E_count = -63621.47710018 eV  (n_scf = 30, accepted)
ramp step   2: up U = 0.2500 eV  F+E_penalty+E_count = -63621.45185428 eV  (n_scf = 10, accepted)
ramp step   3: up U = 0.5000 eV  F+E_penalty+E_count = -63621.42725067 eV  (n_scf = 10, accepted)
ramp step   4: up U = 1.0000 eV  F+E_penalty+E_count = -63621.37985280 eV  (n_scf = 11, accepted)
ramp step   5: up U = 1.5000 eV  F+E_penalty+E_count = -63621.33468624 eV  (n_scf = 11, accepted)
ramp step   6: up U = 2.2500 eV  F+E_penalty+E_count = -63621.27069226 eV  (n_scf = 12, accepted)
ramp step   7: up U = 3.0000 eV  F+E_penalty+E_count = -63621.21069254 eV  (n_scf = 11, accepted)
ramp step   8: up U = 3.3500 eV  F+E_penalty+E_count = -63621.18391697 eV  (n_scf = 9, accepted)

The routes to the ground state at that U, polymorph S1. Each is named for its start, which the run is free to leave. The fillings tried have the nominal charge's count of electrons, or one within an electron of it. Where none of them beat the state that the search began with, an element's lowest filling is that state's
route                          E (eV)        gap (eV)  moments (μB)
lowest of all                  -63621.18392  4.214     Er +2.97,+2.97
each element's lowest filling  -63621.18392  4.214     Er +2.97,+2.97
Our code's search              -63621.18392  4.214     Er +2.97,+2.97
U-ramping                      -63621.18392  4.214     Er +2.97,+2.97

Unlike fillings after relaxation of the cell and atoms in r²SCAN+U+D4, polymorph S1. The spin orders are calculated on filling 2
state      atoms  volume (Å³ an atom)  space group  E (eV)        gap (eV)  moments (μB)
filling 1  26     11.483               R-3m         -63623.64152  4.264     Er +2.97,+2.97
filling 2  26     11.483               R-3m         -63623.64152  4.264     Er +2.97,+2.97

The primitive cell to which the supercells and wavevectors below refer, and its spins, polymorph S1
a =  -0.0000  -4.8225   4.9418  (Å; length 6.905)
b =   4.1762   2.4111   4.9417  (Å; length 6.905)
c =  -4.1763   2.4111   4.9417  (Å; length 6.905)
element  fractional position   moment (μB)
Er       0.3313 0.3316 0.3314  +2.97
Er       0.6681 0.6684 0.6682  +2.97

Collinear spin orders in r²SCAN+U, polymorph S1, with the occupation matrices held (which in tests changed such energies by up to about a third): the lowest 13 of 13, each against parallel spins in its own supercell (rows of the matrix on the primitive cell)
supercell    spins   above parallel (meV a primitive cell)  gap (eV)
100/010/002  uudd    -0.003                                 4.26
100/010/003  uuuudd  -0.002                                 4.26
100/011/002  uudd    -0.001                                 4.26
102/012/003  uuuddu  -0.000                                 4.27
102/012/003  uuuddd  0.000                                  4.27
101/011/002  uddu    0.001                                  4.26
100/011/002  uddu    0.001                                  4.26
100/010/002  uddu    0.003                                  4.26
100/010/003  ududdu  0.003                                  4.26
100/010/001  ud      0.005                                  4.26
102/012/003  uuduud  0.006                                  4.27
102/012/003  uududd  0.006                                  4.27
101/011/002  uudd    0.007                                  4.26

The order that is called the lowest from here on, polymorph S1
uu in 100/010/001
It lies 0.003 meV a primitive cell above uudd in 100/010/002, and is taken because a near-tie goes to the earlier supercell in a fixed list, and to parallel spins.

Heisenberg fit, E = −Σ J s·s′ over pairs of unit spins within 7.72 Å, polymorph S1: 13 orders, rms energy 0.004 meV, rms miss of an order that is left out 0.002 meV
pair   distance (Å)  pairs a cell  J (meV)         error (meV)
Er–Er  4.82–4.82     3             0.001           0.000
Er–Er  4.99–4.99     1             not determined
Er–Er  6.87–6.87     3             not determined
Er–Er  6.90–6.91     6             not determined

Our DFT code, HSE06, polymorph S1, the lowest order, run in supercell 100/010/001
Crystal: 26 atoms, lattice volume = 298.568 Å³
Magnetization: 6.0000 μB (124.0000 up, 118.0000 down)
Absolute magnetization: 6.0318 μB (∫|ρ↑−ρ↓|, with the PAW one-centre terms)
E sigma→0 (E₀):  -63527.020594 eV

Our DFT code, HSE06, polymorph S1, a rival (ud in 100/010/001), run in supercell 100/010/001
Crystal: 26 atoms, lattice volume = 298.568 Å³
Magnetization: 0.0000 μB (121.0000 up, 121.0000 down)
Absolute magnetization: 6.0311 μB (∫|ρ↑−ρ↓|, with the PAW one-centre terms)
E sigma→0 (E₀):  -63527.020592 eV

That rival above the lowest order, polymorph S1. It is the closest among the orders that fit one supercell with the lowest, kept their moments before the hybrid and differ from it in the fitted pairs' alignments. The hybrid's difference is rounded to a hundredth of a meV
functional  meV a primitive cell
r²SCAN+U    0.005
HSE06       0.000
other orders that lie below that rival in r²SCAN+U and weren't run in HSE06: 9, the nearest within 0.000 meV of the lowest

No Monte Carlo for polymorph S1, as the fit doesn't determine the couplings: the orders' rms energy is under a tenth of a meV
range of the orders' energies, a spin, over k_B (K): 0.0583

The lowest order after its own relaxation in r²SCAN+U+D4, polymorph S1
state         atoms  volume (Å³ an atom)  space group  E (eV)        gap (eV)  moments (μB)
lowest order  26     11.483               R-3m         -63623.63511  4.246     Er +2.97,+2.97



Our DFT code, the run with spin–orbit coupling, polymorph S1. Fully relativistic potentials give this energy a zero of its own.
r²SCAN+U gives a shell that isn't half full too little orbital moment, in an f shell by several times, so its orbital and total moments here are unreliable
Magnetization: |M| = 5.9024 μB,  M = (+5.9024, -0.0000, +0.0000) μB
E sigma→0 (E₀):  -63558.681793 eV
--- Hubbard shell moments (per corrected site; Tr N in electrons; μ in μ_B) ---
  shell 0 (Er): Tr N=10.9990  μ_S=(+2.8997, -0.0000, +0.0000)  μ_L=(+0.9653, +0.0000, -0.0000)  μ=(+3.8650, +0.0000, -0.0000)
  shell 1 (Er): Tr N=10.9990  μ_S=(+2.8997, -0.0000, +0.0000)  μ_L=(+0.9653, +0.0000, +0.0000)  μ=(+3.8650, +0.0000, +0.0000)

Our DFT code, high-frequency dielectric tensor by linear response in HSE06, polymorph S1, and the hybrid's share of exact exchange
  3.570   -0.000   -0.000
 -0.000    3.570   -0.000
 -0.000   -0.000    3.059
3 / trace = 3 / 10.200 = 0.294
Our DFT code warned that the k-mesh looks too coarse for this response.

On the structure relaxed in r2SCAN+EpsX+D4, polymorph S1 (26 atoms, R-3m, 11.184 Å³ an atom). The gaps are between the points of a coarse k-mesh, and so are upper limits
method and order              E (eV)        gap (eV)  net moment (μB)  moments (μB)
r2SCAN+EpsX+D4, lowest order  -63600.99797  7.612     6.0              Er +2.98,+2.98
HSE06+D4, lowest order        -63532.30294  5.982     6.0              Er +2.97,+2.97

The lowest order's own cell after that relaxation, and its moments over 0.3 μB, polymorph S1
a =   0.0000  -4.7677   4.9238  (Å; length 6.854)
b =   4.1289   2.3838   4.9238  (Å; length 6.854)
c =  -4.1289   2.3838   4.9238  (Å; length 6.854)
element  fractional position   moment (μB)
Er       0.3313 0.3317 0.3315  +2.98
Er       0.6680 0.6683 0.6681  +2.98

### Limits

An order is the lowest only among the collinear ones that were tried, and on the one state of the open shells that they started from. Any temperature is for classical spins with fitted couplings. For an open f shell that isn't half filled, those leave out the shell's large anisotropy, and the temperature is no prediction.

## Charges and bonding of ErAs3O9 in polymorph S1

It is one ordered structure, in space group R-3m.

Bader's analysis divides space at the surfaces across which the electron density has no gradient, so that each nucleus has a basin. The basins were found in the density of all electrons, rebuilt from the projector-augmented waves, with the weights of Yu and Trinkle in critic2. The smooth valence density was then added up in them, since a grid can't resolve the cusps at the nuclei.

The cell has 26 atoms, and these vectors in Å, which fix the axes x, y and z and all fractional coordinates: a₁ = (4.1784, 2.4124, 4.8976); a₂ = (-4.1784, 2.4124, 4.8976); a₃ = (0.0000, -4.8248, 4.8976). The 4f electrons of Er are kept in the core, so their levels, moments and transitions are left out. The density is that of r²SCAN+rVV10 in VASP at 600 eV, on a 4×4×4 mesh of k-points, and is tabulated on a grid of 100×100×100 points.

```
       N       E                     dE             d eps       ncg     rms          rms(c)
DAV:   1    -0.306153793872E+03   -0.30615E+03   -0.56900E+00  5584   0.198E+01    0.302E+00
DAV:   2    -0.306186552935E+03   -0.32759E-01   -0.47886E-01  5664   0.391E+00    0.178E+00
DAV:   3    -0.306183966892E+03    0.25860E-02   -0.62379E-02  5952   0.181E+00    0.400E-01
DAV:   4    -0.306183740848E+03    0.22604E-03   -0.73025E-03  5328   0.762E-01    0.141E-01
DAV:   5    -0.306183527357E+03    0.21349E-03   -0.23228E-03  6384   0.337E-01    0.278E-02
DAV:   6    -0.306183561840E+03   -0.34483E-04   -0.29037E-04  5440   0.112E-01    0.169E-02
DAV:   7    -0.306183575911E+03   -0.14071E-04   -0.16466E-05  3120   0.409E-02    0.968E-03
DAV:   8    -0.306183578829E+03   -0.29181E-05   -0.59435E-06  2808   0.358E-02
   1 F= -.30618358E+03 E0= -.30618358E+03  d E =-.127864E-31
```

This is critic2's table, with the atoms in order of atomic number. Volumes are in bohr³, each of 0.14818 Å³. The last column has the valence electrons in each basin, and the columns cp, ncp and mult, which label the sites, aren't used. Nor are Pop and Lap, the sums of the whole density and its Laplacian, which the cusps spoil.

```
* Integrated atomic properties
# Integrable properties 1 to 4
# Id   cp   ncp   Name  Z   mult     Volume            Pop             Lap          electrons
  1    1    1      O    8   --   9.72962290E+01  9.10494120E+00  2.50364386E+00  7.13446090E+00
  2    2    1      O    8   --   9.72962290E+01  9.10494120E+00  2.50364235E+00  7.13446090E+00
  3    3    1      O    8   --   9.72962290E+01  9.10494120E+00  2.50364235E+00  7.13446090E+00
  4    4    2      O    8   --   8.42496237E+01  9.20099184E+00 -7.33921965E+00  7.22529580E+00
  5    5    2      O    8   --   8.42496233E+01  9.20099183E+00 -7.33922021E+00  7.22529580E+00
  6    6    2      O    8   --   8.42496233E+01  9.20099183E+00 -7.33922021E+00  7.22529580E+00
  7    7    3      O    8   --   8.25249921E+01  9.37676484E+00 -3.09986086E+00  7.25110843E+00
  8    8    3      O    8   --   8.25249917E+01  9.37676483E+00 -3.09986198E+00  7.25110843E+00
  9    9    3      O    8   --   8.25249917E+01  9.37676483E+00 -3.09986198E+00  7.25110843E+00
  10   10   2      O    8   --   8.42496237E+01  9.20099184E+00 -7.33921965E+00  7.22529580E+00
  11   11   2      O    8   --   8.42496233E+01  9.20099183E+00 -7.33922021E+00  7.22529580E+00
  12   12   2      O    8   --   8.42496233E+01  9.20099183E+00 -7.33922021E+00  7.22529580E+00
  13   13   1      O    8   --   9.72962290E+01  9.10494120E+00  2.50364235E+00  7.13446090E+00
  14   14   1      O    8   --   9.72962290E+01  9.10494120E+00  2.50364235E+00  7.13446090E+00
  15   15   1      O    8   --   9.72962290E+01  9.10494120E+00  2.50364386E+00  7.13446090E+00
  16   16   3      O    8   --   8.25249917E+01  9.37676483E+00 -3.09986198E+00  7.25110843E+00
  17   17   3      O    8   --   8.25249917E+01  9.37676483E+00 -3.09986198E+00  7.25110843E+00
  18   18   3      O    8   --   8.25249921E+01  9.37676484E+00 -3.09986086E+00  7.25110843E+00
  19   19   4      As   33  --   3.97045506E+01  3.41039173E+01  7.65854399E+00  1.21362142E+01
  20   20   4      As   33  --   3.97045506E+01  3.41039173E+01  7.65854573E+00  1.21362142E+01
  21   21   4      As   33  --   3.97045506E+01  3.41039173E+01  7.65854399E+00  1.21362142E+01
  22   22   4      As   33  --   3.97045506E+01  3.41039173E+01  7.65854573E+00  1.21362142E+01
  23   23   4      As   33  --   3.97045506E+01  3.41039173E+01  7.65854399E+00  1.21362142E+01
  24   24   4      As   33  --   3.97045506E+01  3.41039173E+01  7.65854399E+00  1.21362142E+01
  25   25   5      Er   68  --   8.81202228E+01  6.65433992E+01  8.30682628E-01  6.75876706E+00
  26   26   5      Er   68  --   8.81202228E+01  6.65433992E+01  8.30682627E-01  6.75876706E+00
------------------------------------------------------------------------------------------------
  Sum                            1.99889281E+03  5.03806489E+02 -1.66693326E-11  2.16000010E+02
```

critic2 took 2.2 s, reading the grids included, with 16 threads (Intel(R) Xeon(R) Processor).

The basins hold 216.000 of the cell's 216 valence electrons, and fill 296.21 of its 296.21 Å³. An atom's charge is the valence count that the calculation gives it, less the electrons N in its basin. Its radius is that of a sphere of the basin's volume.

| Site | Atoms | Fractional position | Valence | N | Charge (e) | Volume (Å³) | Radius (Å) |
| --- | --- | --- | --- | --- | --- | --- | --- |
| Er | 2 | 0.332 0.332 0.332 | 9 | 6.759 | +2.241 | 13.06 | 1.46 |
| As | 6 | 0.500 0.168 0.832 | 15 | 12.136 | +2.864 | 5.88 | 1.12 |
| O1 | 6 | 0.227 0.227 0.844 | 6 | 7.135 | -1.135 | 14.42 | 1.51 |
| O2 | 6 | 0.113 0.113 0.483 | 6 | 7.225 | -1.225 | 12.48 | 1.44 |
| O3 | 6 | 0.451 0.451 0.819 | 6 | 7.251 | -1.251 | 12.23 | 1.43 |

For an error bar the charges were found again in r²SCAN with lighter settings: 500 eV, a 2×2×2 mesh, a grid of 90×90×90 points and no rVV10.

```
* Integrated atomic properties
# Integrable properties 1 to 4
# Id   cp   ncp   Name  Z   mult     Volume            Pop             Lap          electrons
  1    1    1      O    8   --   9.73218284E+01  9.08759748E+00 -1.70806974E+01  7.13516100E+00
  2    2    1      O    8   --   9.73218284E+01  9.08759747E+00 -1.70806949E+01  7.13516099E+00
  3    3    1      O    8   --   9.73218284E+01  9.08759747E+00 -1.70806949E+01  7.13516099E+00
  4    4    2      O    8   --   8.42379789E+01  9.21094812E+00 -1.31265697E+01  7.22685349E+00
  5    5    2      O    8   --   8.42379785E+01  9.21094812E+00 -1.31265670E+01  7.22685348E+00
  6    6    2      O    8   --   8.42379785E+01  9.21094812E+00 -1.31265670E+01  7.22685348E+00
  7    7    3      O    8   --   8.25303204E+01  9.20011066E+00  7.26909341E+00  7.25298353E+00
  8    8    3      O    8   --   8.25303200E+01  9.20011065E+00  7.26909527E+00  7.25298352E+00
  9    9    3      O    8   --   8.25303200E+01  9.20011065E+00  7.26909527E+00  7.25298352E+00
  10   10   2      O    8   --   8.42379789E+01  9.21094812E+00 -1.31265697E+01  7.22685349E+00
  11   11   2      O    8   --   8.42379785E+01  9.21094812E+00 -1.31265670E+01  7.22685348E+00
  12   12   2      O    8   --   8.42379785E+01  9.21094812E+00 -1.31265670E+01  7.22685348E+00
  13   13   1      O    8   --   9.73218284E+01  9.08759747E+00 -1.70806949E+01  7.13516099E+00
  14   14   1      O    8   --   9.73218284E+01  9.08759747E+00 -1.70806949E+01  7.13516099E+00
  15   15   1      O    8   --   9.73218284E+01  9.08759748E+00 -1.70806974E+01  7.13516100E+00
  16   16   3      O    8   --   8.25303200E+01  9.20011065E+00  7.26909527E+00  7.25298352E+00
  17   17   3      O    8   --   8.25303200E+01  9.20011065E+00  7.26909527E+00  7.25298352E+00
  18   18   3      O    8   --   8.25303204E+01  9.20011066E+00  7.26909341E+00  7.25298353E+00
  19   19   4      As   33  --   3.96392399E+01  4.45477893E+01  2.24406711E+01  1.21325408E+01
  20   20   4      As   33  --   3.96392399E+01  4.45477893E+01  2.24406684E+01  1.21325408E+01
  21   21   4      As   33  --   3.96392399E+01  4.45477893E+01  2.24406711E+01  1.21325408E+01
  22   22   4      As   33  --   3.96392399E+01  4.45477893E+01  2.24406684E+01  1.21325408E+01
  23   23   4      As   33  --   3.96392399E+01  4.45477893E+01  2.24406711E+01  1.21325408E+01
  24   24   4      As   33  --   3.96392399E+01  4.45477893E+01  2.24406711E+01  1.21325408E+01
  25   25   5      Er   68  --   8.82583062E+01  6.68086776E+01  1.49249647E+00  6.75737723E+00
  26   26   5      Er   68  --   8.82583062E+01  6.68086776E+01  1.49249647E+00  6.75737723E+00
------------------------------------------------------------------------------------------------
  Sum                            1.99889281E+03  5.65896028E+02  6.94488911E-12  2.15999988E+02
```

critic2 took 1.9 s, reading the grids included, with 16 threads (AMD EPYC).

Then they were found with those settings in the hybrid HSE06.

```
       N       E                     dE             d eps       ncg     rms          rms(c)
DAV:   1    -0.216161744278E+03   -0.21616E+03   -0.66122E+00  1176   0.209E+01    0.490E+00
DAV:   2    -0.216345328618E+03   -0.18358E+00   -0.17073E+00  1704   0.954E+00    0.414E+00
DAV:   3    -0.216345808652E+03   -0.48003E-03   -0.10036E-01  1748   0.247E+00    0.309E+00
DAV:   4    -0.216340018827E+03    0.57898E-02   -0.14124E-02  1372   0.713E-01    0.224E+00
DAV:   5    -0.216335847211E+03    0.41716E-02   -0.18555E-03   828   0.392E-01    0.167E+00
DAV:   6    -0.216333417641E+03    0.24296E-02   -0.10845E-03   676   0.344E-01    0.121E+00
DAV:   7    -0.216332083643E+03    0.13340E-02   -0.90920E-04   640   0.348E-01    0.884E-01
DAV:   8    -0.216331402403E+03    0.68124E-03   -0.11617E-03   716   0.330E-01    0.625E-01
DAV:   9    -0.216331071822E+03    0.33058E-03   -0.95429E-04   644   0.299E-01    0.450E-01
DAV:  10    -0.216330893754E+03    0.17807E-03   -0.45527E-04   552   0.270E-01    0.325E-01
DAV:  11    -0.216330811321E+03    0.82434E-04   -0.41341E-04   520   0.250E-01    0.236E-01
DAV:  12    -0.216330775527E+03    0.35793E-04   -0.31801E-04   516   0.239E-01    0.169E-01
DAV:  13    -0.216330766879E+03    0.86481E-05   -0.27863E-04   504   0.220E-01    0.121E-01
DAV:  14    -0.216330771204E+03   -0.43249E-05   -0.23862E-04   500   0.205E-01
   1 F= -.21633077E+03 E0= -.21633077E+03  d E =-.732168E-16
```

```
* Integrated atomic properties
# Integrable properties 1 to 4
# Id   cp   ncp   Name  Z   mult     Volume            Pop             Lap          electrons
  1    1    1      O    8   --   9.76369189E+01  9.10756563E+00 -1.81033634E+01  7.15537223E+00
  2    2    1      O    8   --   9.76368411E+01  9.10756595E+00 -1.81035086E+01  7.15537307E+00
  3    3    1      O    8   --   9.76369473E+01  9.10756508E+00 -1.81034595E+01  7.15537118E+00
  4    4    2      O    8   --   8.44074225E+01  9.22902391E+00 -1.40157624E+01  7.24506650E+00
  5    5    2      O    8   --   8.44074004E+01  9.22901823E+00 -1.40158135E+01  7.24506120E+00
  6    6    2      O    8   --   8.44074542E+01  9.22902558E+00 -1.40157721E+01  7.24506975E+00
  7    7    3      O    8   --   8.27836681E+01  9.22009386E+00  5.62795379E+00  7.27304579E+00
  8    8    3      O    8   --   8.27836440E+01  9.22009358E+00  5.62790133E+00  7.27304644E+00
  9    9    3      O    8   --   8.27836558E+01  9.22009273E+00  5.62812999E+00  7.27304484E+00
  10   10   2      O    8   --   8.44074449E+01  9.22902426E+00 -1.40157593E+01  7.24506660E+00
  11   11   2      O    8   --   8.44074128E+01  9.22901989E+00 -1.40158311E+01  7.24506302E+00
  12   12   2      O    8   --   8.44074901E+01  9.22902657E+00 -1.40158423E+01  7.24507081E+00
  13   13   1      O    8   --   9.76368837E+01  9.10756559E+00 -1.81034723E+01  7.15537329E+00
  14   14   1      O    8   --   9.76369161E+01  9.10756613E+00 -1.81035304E+01  7.15537206E+00
  15   15   1      O    8   --   9.76369166E+01  9.10756529E+00 -1.81034005E+01  7.15537236E+00
  16   16   3      O    8   --   8.27836385E+01  9.22009395E+00  5.62797788E+00  7.27304682E+00
  17   17   3      O    8   --   8.27836046E+01  9.22009069E+00  5.62809169E+00  7.27304348E+00
  18   18   3      O    8   --   8.27836461E+01  9.22009257E+00  5.62790161E+00  7.27304564E+00
  19   19   4      As   33  --   3.89570513E+01  4.44965983E+01  2.60213151E+01  1.20806270E+01
  20   20   4      As   33  --   3.89570515E+01  4.44965976E+01  2.60213785E+01  1.20806270E+01
  21   21   4      As   33  --   3.89570879E+01  4.44966017E+01  2.60213590E+01  1.20806307E+01
  22   22   4      As   33  --   3.89570598E+01  4.44966026E+01  2.60211232E+01  1.20806291E+01
  23   23   4      As   33  --   3.89570892E+01  4.44966056E+01  2.60211992E+01  1.20806320E+01
  24   24   4      As   33  --   3.89570659E+01  4.44965990E+01  2.60214520E+01  1.20806283E+01
  25   25   5      Er   68  --   8.80913229E+01  6.67885401E+01  1.40985396E+00  6.73765666E+00
  26   26   5      Er   68  --   8.80911801E+01  6.67885340E+01  1.40987793E+00  6.73765167E+00
------------------------------------------------------------------------------------------------
  Sum                            1.99889281E+03  5.65896768E+02 -5.54889468E-12  2.15999988E+02
```

The error bar is the root of the sum of the squares of the two changes in each element's mean. It covers the settings and the choice between these two functionals, and not the choice of how to divide space.

| Element | First run (e) | Lighter settings (e) | HSE06 (e) | ± |
| --- | --- | --- | --- | --- |
| Er | +2.241 | +2.243 | +2.262 | 0.020 |
| As | +2.864 | +2.867 | +2.919 | 0.052 |
| O | -1.204 | -1.205 | -1.224 | 0.020 |

Hirshfeld's rule divides space otherwise. It shares the density at each point among the atoms in proportion to their free, neutral densities, and usually gives smaller charges. Here it was applied to the smooth valence density of the first run.

```
* Integrated atomic properties
# Integrable properties 1 to 4
# Id   cp   ncp   Name  Z   mult     Volume            Pop             Lap          electrons
  1    1    1      O    8   --   6.81743429E+01  8.22214712E+00 -2.07310473E+00  6.28224542E+00
  2    2    1      O    8   --   6.81743431E+01  8.22214710E+00 -2.07310475E+00  6.28224540E+00
  3    3    1      O    8   --   6.81743431E+01  8.22214710E+00 -2.07310475E+00  6.28224540E+00
  4    4    2      O    8   --   5.50707330E+01  8.25295786E+00 -2.38138294E+00  6.29800953E+00
  5    5    2      O    8   --   5.50707307E+01  8.25295782E+00 -2.38138303E+00  6.29800949E+00
  6    6    2      O    8   --   5.50707307E+01  8.25295782E+00 -2.38138303E+00  6.29800949E+00
  7    7    3      O    8   --   5.30095077E+01  8.41467298E+00 -2.46758686E+00  6.30778076E+00
  8    8    3      O    8   --   5.30095058E+01  8.41467294E+00 -2.46758693E+00  6.30778072E+00
  9    9    3      O    8   --   5.30095058E+01  8.41467294E+00 -2.46758693E+00  6.30778072E+00
  10   10   2      O    8   --   5.50707330E+01  8.25295786E+00 -2.38138294E+00  6.29800953E+00
  11   11   2      O    8   --   5.50707307E+01  8.25295782E+00 -2.38138303E+00  6.29800949E+00
  12   12   2      O    8   --   5.50707307E+01  8.25295782E+00 -2.38138303E+00  6.29800949E+00
  13   13   1      O    8   --   6.81743431E+01  8.22214710E+00 -2.07310475E+00  6.28224540E+00
  14   14   1      O    8   --   6.81743431E+01  8.22214710E+00 -2.07310475E+00  6.28224540E+00
  15   15   1      O    8   --   6.81743429E+01  8.22214712E+00 -2.07310473E+00  6.28224542E+00
  16   16   3      O    8   --   5.30095058E+01  8.41467294E+00 -2.46758693E+00  6.30778072E+00
  17   17   3      O    8   --   5.30095058E+01  8.41467294E+00 -2.46758693E+00  6.30778072E+00
  18   18   3      O    8   --   5.30095077E+01  8.41467298E+00 -2.46758686E+00  6.30778076E+00
  19   19   4      As   33  --   9.93600719E+01  3.63783034E+01  5.22324616E+00  1.43205361E+01
  20   20   4      As   33  --   9.93600735E+01  3.63783034E+01  5.22324618E+00  1.43205361E+01
  21   21   4      As   33  --   9.93600719E+01  3.63783034E+01  5.22324616E+00  1.43205361E+01
  22   22   4      As   33  --   9.93600735E+01  3.63783034E+01  5.22324618E+00  1.43205361E+01
  23   23   4      As   33  --   9.93600719E+01  3.63783034E+01  5.22324616E+00  1.43205361E+01
  24   24   4      As   33  --   9.93600719E+01  3.63783034E+01  5.22324616E+00  1.43205361E+01
  25   25   5      Er   68  --   1.72602447E+02  6.80990008E+01  5.09648545E+00  8.37429000E+00
  26   26   5      Er   68  --   1.72602447E+02  6.80990008E+01  5.09648545E+00  8.37429000E+00
------------------------------------------------------------------------------------------------
  Sum                            1.99889281E+03  5.03806489E+02 -1.09671383E-09  2.16000010E+02
```

critic2 took 6.7 s, reading the grids included, with 16 threads (Intel(R) Xeon(R) Processor).

| Element | Valence | Mean N | Hirshfeld charge (e) | Bader charge (e) |
| --- | --- | --- | --- | --- |
| Er | 9 | 8.374 | +0.626 | +2.241 |
| As | 15 | 14.320 | +0.680 | +2.864 |
| O | 6 | 6.296 | -0.296 | -1.204 |

The nominal charges are oxidation states that were assumed with the composition, and not calculated, so they need not be this structure's. Against them the mean Bader charges are Er +2.24 for +3 (75%), As +2.86 for +5 (57%) and O -1.20 for -2 (60%).

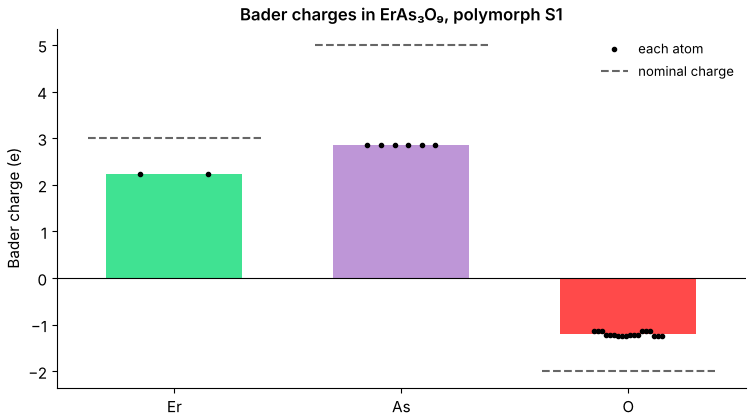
The Bader charge of each atom (dots) and each element's mean (bars), with the assumed nominal charges (dashed).

Neighbours are pairs with no third atom in the sphere that they span, and within 1.2 times either atom's nearest distance, with each distance scaled by the two covalent radii. A contact with under a fifth of the density of the densest one between the same elements is left out, as is one whose line dips twice. Along each pair's straight line the density of all electrons was interpolated, and its least value found. That lies close to the bond critical point of an unbent bond. It is low where closed shells touch, and higher where electrons are shared. Its place divides the distance into two radii.

| Pair | Distance (Å) | In the cell | Least density (e/Å³) | First radius (Å) | Second radius (Å) |
| --- | --- | --- | --- | --- | --- |
| As–O1 | 1.796 | 12 | 1.123 | 0.84 | 0.95 |
| As–O2 | 1.848 | 12 | 0.978 | 0.87 | 0.98 |
| As–O3 | 1.869 | 12 | 0.935 | 0.88 | 0.99 |
| Er–O3 | 2.255 | 6 | 0.463 | 1.20 | 1.06 |
| Er–O2 | 2.267 | 6 | 0.447 | 1.20 | 1.07 |

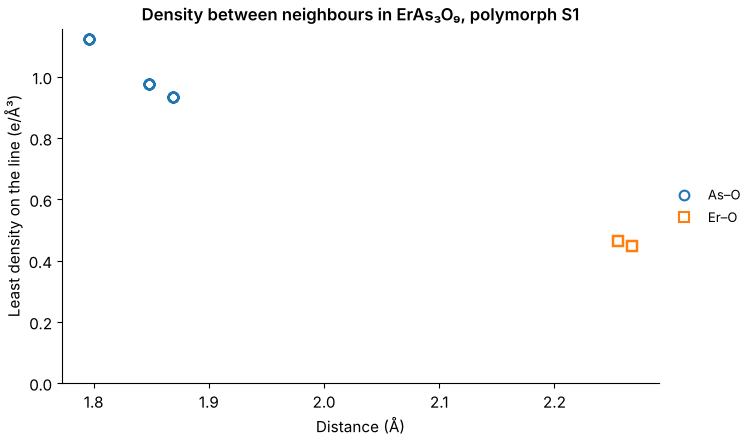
The least electron density on the straight line between each pair of neighbours, against their distance.

This is the density in e/Å³ along the densest contact of each pair of elements, against the share of the way from the first atom to the second.

| Share | As–O, 1.80 Å | Er–O, 2.25 Å |
| --- | --- | --- |
| 0.15 | 64.5 | 57.2 |
| 0.20 | 27.4 | 16.5 |
| 0.25 | 10.5 | 7.15 |
| 0.30 | 4.21 | 3.81 |
| 0.35 | 2.06 | 2.06 |
| 0.40 | 1.34 | 1.12 |
| 0.45 | 1.14 | 0.662 |
| 0.50 | 1.14 | 0.483 |
| 0.55 | 1.28 | 0.478 |
| 0.60 | 1.57 | 0.609 |
| 0.65 | 2.03 | 0.905 |
| 0.70 | 2.73 | 1.46 |
| 0.75 | 3.73 | 2.39 |
| 0.80 | 5.02 | 3.89 |
| 0.85 | 6.74 | 5.97 |

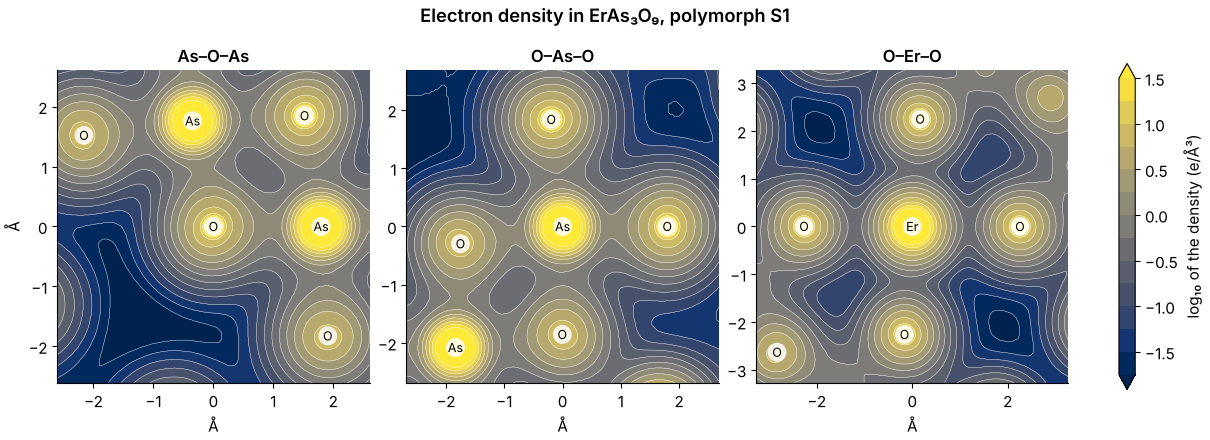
The density of all electrons in planes through As–O–As, O–As–O and O–Er–O, with contours a quarter of a decade apart. Atoms within 0.35 Å of a plane are labelled.

The electron localisation function, ELF, is near 1 where electrons pair, 0.5 in a uniform gas, and near 0 between closed shells. It was found from the smooth valence orbitals on a grid of 42×42×42 points, so it is only qualitative near a nucleus, and means nothing inside the cores. These are its values along the same lines.

| Share | As–O | Er–O |
| --- | --- | --- |
| 0.25 | 0.43 | 0.22 |
| 0.30 | 0.53 | 0.31 |
| 0.35 | 0.63 | 0.32 |
| 0.40 | 0.69 | 0.26 |
| 0.45 | 0.72 | 0.18 |
| 0.50 | 0.74 | 0.18 |
| 0.55 | 0.76 | 0.30 |
| 0.60 | 0.80 | 0.56 |
| 0.65 | 0.82 | 0.78 |
| 0.70 | 0.80 | 0.86 |
| 0.75 | 0.75 | 0.87 |

| Pair | Mean ELF where the density is least |
| --- | --- |
| As–O | 0.69 |
| Er–O | 0.22 |

Its maxima above 0.6 that lie over 0.45 Å from every nucleus mark bonding pairs, lone pairs, or the closed outer shell of an anion or a cation. One this close to a heavy atom can lie inside its core. In a void with almost no density the function is unreliable. Those over 0.5 Å beyond the nearest atom's covalent radius aren't listed. This is the highest beside each site.

| Nearest site | ELF | Fractional position | Distance (Å) | Next nearest | Its distance (Å) |
| --- | --- | --- | --- | --- | --- |
| O1 | 0.90 | 0.190 0.190 0.929 | 0.59 | As | 2.03 |
| O2 | 0.89 | 0.429 0.881 0.881 | 0.63 | As | 2.08 |
| O3 | 0.88 | 0.452 0.905 0.452 | 0.60 | As | 2.07 |

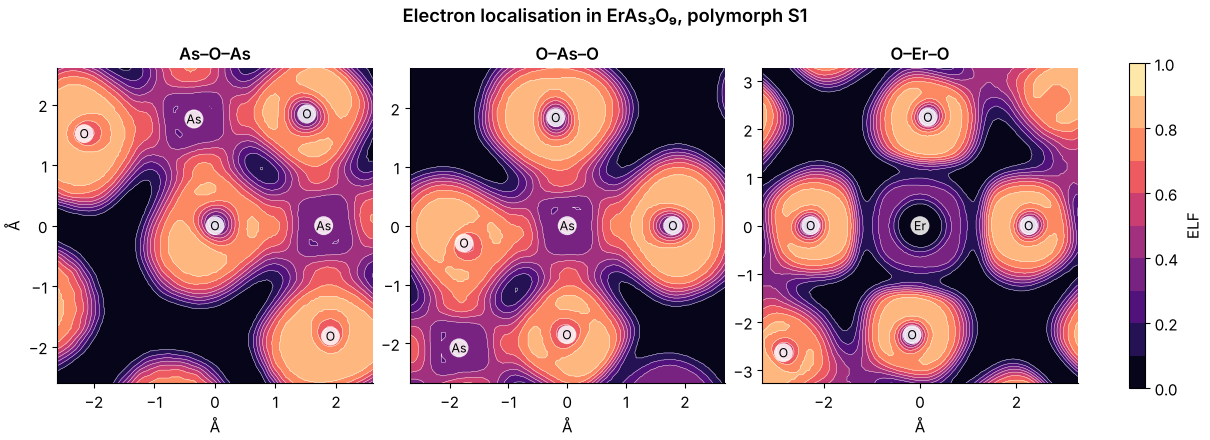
The electron localisation function of the valence electrons in planes through As–O–As, O–As–O and O–Er–O. Atoms within 0.35 Å of a plane are labelled, and values inside their cores mean nothing. Any specks or ragged edges where the density is low are numerical noise.

VASP averages an electron's electrostatic energy in the smooth density over a small sphere round each nucleus. Between atoms of one element, a lower energy tends to bind the core electrons more tightly. It isn't a core level, which also feels exchange and correlation, and the true shape of the atom's own shells inside its sphere. So calculated core levels can split by more or less. These are VASP's values in eV, with the atoms in order of atomic number.

```
 average (electrostatic) potential at core
       1-120.2777       2-120.2777       3-120.2777       4-120.8539       5-120.8539
       6-120.8539       7-120.7823       8-120.7823       9-120.7823      10-120.8539
      11-120.8539      12-120.8539      13-120.2777      14-120.2777      15-120.2777
      16-120.7823      17-120.7823      18-120.7823      19 -39.9111      20 -39.9111
      21 -39.9111      22 -39.9111      23 -39.9111      24 -39.9111      25 -37.9241
      26 -37.9241
```

| Site | Energy at the core (eV) | Below the element's mean (eV) | Madelung potential of the Bader charges (V) | Of the nominal charges (V) |
| --- | --- | --- | --- | --- |
| Er | -37.924 | 0.00 | -21.83 | -31.31 |
| As | -39.911 | 0.00 | -30.87 | -52.64 |
| O1 | -120.278 | -0.36 | +14.83 | +26.78 |
| O2 | -120.854 | +0.22 | +17.19 | +28.54 |
| O3 | -120.782 | +0.14 | +18.14 | +29.58 |

The Madelung potentials are Ewald sums over point charges at the other nuclei. A higher one binds electrons more tightly, but it leaves out the atom's own charge and the shapes of its neighbours, so it need not follow small shifts. Their energy, E = ½ Σ qV, is -19.07 eV per atom with the Bader charges and -53.58 with the nominal ones.

## Elastic constants of ErAs3O9, polymorph S1

The elastic tensor says how hard the crystal is to deform in each way, and so whether it is mechanically stable, how stiff a polycrystal or a film of it would be, and how fast sound travels in it. It is found here by straining the cell a little, relaxing the atoms and reading the stress.

### The set-up

The calculations are in VASP, with the projector augmented-wave method, plane waves up to 600 eV and r²SCAN+rVV10. The cell has 26 atoms, and its k-mesh is 3×3×3, centred on Γ. There is no spin polarisation or spin–orbit coupling. The 4f electrons of Er are frozen in the core, as in the trivalent ion, so any moment of theirs, its coupling to strain and any change of valence are left out. Every distorted cell keeps that mesh and the same Fourier grids, of which the finer is 100×100×100, so that the errors of the grids cancel between cells. VASP calculates one fixed geometry at a time, which is called a point, and a quasi-Newton optimiser outside it moves the atoms between points, with a first guess at the curvatures that it corrects as it goes. The first point of a run starts from rough orbitals in PBE.

These settings move the minimum a little, so the cell was relaxed again, from where an earlier relaxation had ended, and then the atoms alone. The points' volumes were 296.21, 296.17, 296.17 and 296.17 Å³. A soft crystal's stress depends strongly on where its atoms sit, so the limit on forces is 3 meV/Å, or 6 after eight points. VASP's input for the last of these points was:

```
ENCUT = 600
PREC = Normal
LASPH = True
GGA_COMPAT = False
LMAXMIX = 6
LREAL = False
ISIF = 2
ALGO = Normal
EDIFF = 1.3e-06
NELM = 100
NELMIN = 5
NBANDS = 132
ISMEAR = 0
SIGMA = 0.03
NGXF = 100
NGYF = 100
NGZF = 100
NGX = 48
NGY = 48
NGZ = 48
AMIX = 0.4
AMIX_MAG = 0.6
BMIX_MAG = 0.3
AMIN = 0.1
METAGGA = R2SCAN
LUSE_VDW = True
IVDW_NL = 2
BPARAM = 11.95
CPARAM = 0.0093
```

At the first point the electrons settled in these cycles, whose columns are the step, the energy in eV, its change, the change of the band energy, the number of evaluations, and the residuals of the orbitals and of the density:

```
DAV:   1    -0.306154044344E+03   -0.30615E+03   -0.56626E+00  2608   0.198E+01    0.308E+00
DAV:   2    -0.306185874783E+03   -0.31830E-01   -0.46498E-01  2600   0.385E+00    0.180E+00
DAV:   3    -0.306183441043E+03    0.24337E-02   -0.59486E-02  2736   0.185E+00    0.421E-01
DAV:   4    -0.306183429955E+03    0.11089E-04   -0.76519E-03  2536   0.752E-01    0.134E-01
DAV:   5    -0.306183215206E+03    0.21475E-03   -0.20964E-03  2976   0.334E-01    0.268E-02
DAV:   6    -0.306183252657E+03   -0.37451E-04   -0.34026E-04  2536   0.113E-01    0.172E-02
DAV:   7    -0.306183266547E+03   -0.13890E-04   -0.27482E-05  2704   0.372E-02    0.839E-03
DAV:   8    -0.306183267574E+03   -0.10276E-05   -0.28144E-06  1360   0.186E-02
```

For each point the next listing has VASP's last cycle, its energy in eV and its stress, and then the largest force. The stress is in kbar, in the order xx, yy, zz, xy, yz, zx, and is positive in compression. Below, stresses are multiplied by −0.1, to be in GPa and positive in tension, and are put in the order xx, yy, zz, yz, xz, xy.

```
point 1
DAV:   8    -0.306183267574E+03   -0.10276E-05   -0.28144E-06  1360   0.186E-02
   1 F= -.30618327E+03 E0= -.30618327E+03  d E =-.386283E-21
  in kB      -1.95176    -1.95176    -2.30511    -0.00000     0.00000    -0.00000
  largest force 4.2 meV/Å
point 2
DAV:   6    -0.306183177179E+03    0.32342E-08   -0.12345E-06  1216   0.160E-02
   1 F= -.30618318E+03 E0= -.30618318E+03  d E =-.469445E-32
  in kB      -1.85468    -1.85468    -1.77224     0.00000    -0.00000    -0.00000
  largest force 1.4 meV/Å
point 3
DAV:   5    -0.306183176621E+03   -0.37428E-07   -0.23818E-07  1008   0.585E-03
   1 F= -.30618318E+03 E0= -.30618318E+03  d E =-.151614E-21
  in kB      -1.99243    -1.99243    -1.90138     0.00000    -0.00000    -0.00000
  largest force 3.0 meV/Å
point 4
DAV:   5    -0.306183176578E+03   -0.12929E-07   -0.12289E-07  1008   0.512E-03
   1 F= -.30618318E+03 E0= -.30618318E+03  d E =-.359847E-12
  in kB      -1.99447    -1.99447    -1.90212     0.00000    -0.00000    -0.00000
  largest force 2.6 meV/Å
```

The last point's cell, and its atoms' positions in Å and forces in eV/Å, follow. The atoms are in the order 18 O, 6 As and 2 Er.

```
  volume of cell :      296.17
      direct lattice vectors                 reciprocal lattice vectors
     4.178479090  2.412446011  4.896825430     0.119660764  0.069086174  0.068071313
    -4.178479090  2.412446011  4.896825430    -0.119660764  0.069086174  0.068071313
     0.000000000 -4.824892072  4.896825405    -0.000000000 -0.138172349  0.068071312

 POSITION                                       TOTAL-FORCE (eV/Angst)
 -----------------------------------------------------------------------------------
      0.00000     -2.97739      6.35986         0.000000      0.002511      0.000500
     -2.57849      1.48869      6.35986         0.002175     -0.001256      0.000500
      2.57849      1.48869      6.35986        -0.002175     -0.001256      0.000500
     -0.00000     -1.78505      3.47275        -0.000000      0.000667     -0.000454
     -1.54590      0.89252      3.47275         0.000578     -0.000334     -0.000454
      1.54590      0.89252      3.47275        -0.000578     -0.000334     -0.000454
      0.00000     -1.77265      8.42687        -0.000000     -0.000630     -0.000946
     -1.53516      0.88633      8.42687        -0.000546      0.000315     -0.000946
      1.53516      0.88633      8.42687         0.000546      0.000315     -0.000946
      0.00000      1.78505     11.21772        -0.000000     -0.000667      0.000454
      1.54590     -0.89252     11.21772        -0.000578      0.000334      0.000454
     -1.54590     -0.89252     11.21772         0.000578      0.000334      0.000454
      2.57849     -1.48869      8.33062        -0.002175      0.001256     -0.000500
     -2.57849     -1.48869      8.33062         0.002175      0.001256     -0.000500
      0.00000      2.97739      8.33062         0.000000     -0.002511     -0.000500
      1.53516     -0.88633      6.26361         0.000546     -0.000315      0.000946
     -1.53516     -0.88633      6.26361        -0.000546     -0.000315      0.000946
      0.00000      1.77265      6.26361         0.000000      0.000630      0.000946
      1.38721     -2.40272      7.34524        -0.000159      0.000275      0.000000
     -2.77442     -0.00000      7.34524         0.000318      0.000000      0.000000
      1.38721      2.40272      7.34524        -0.000159     -0.000275     -0.000000
      2.77442     -0.00000      7.34524        -0.000318      0.000000     -0.000000
     -1.38721     -2.40272      7.34524         0.000159      0.000275      0.000000
     -1.38721      2.40272      7.34524         0.000159     -0.000275     -0.000000
     -0.00000     -0.00000      4.87042        -0.000000     -0.000000      0.000238
      0.00000     -0.00000      9.82006        -0.000000      0.000000     -0.000238
 -----------------------------------------------------------------------------------
    total drift:                               -0.000000     -0.000000     -0.000000
```

This is the unstrained structure of polymorph S1. Reduced by its symmetry, with the conventional cell in Å and degrees and one atom of each site, it is:

```
R-3m; a 8.357, b 8.357, c 14.690, α 90.0, β 90.0, γ 120.0
Er 6c 0.333 0.667 0.998
As 18g 0.333 0.335 0.167
O 18h 0.128 0.255 0.100
O 18h 0.210 0.420 0.903
O 18h 0.211 0.422 0.240
Er has 6 O at 2.25–2.27 Å; As has 6 O at 1.80–1.87 Å.
```

Tensors and directions refer to the frame that has x along a and z along c. In it the conventional cell's vectors, in Å, are:

```
a = 8.3570 0.0000 0.0000
b = -4.1785 7.2373 0.0000
c = 0.0000 0.0000 14.6905
```

### The strained cells

Hooke's law in Voigt's notation is σ = C ε, where the indices 1 to 6 stand for xx, yy, zz, yz, xz and xy, and a shear is the engineering strain, twice the tensor's entry. The symmetry of this cell leaves 6 independent constants. Each strain gives six stresses, and 2 strains fix them all. Each is taken with both signs, and half the difference of the two stresses is used, which cancels the stress at rest and the term of second order. In each run the first point has the atoms carried along by the strain, and the later ones relax them at a fixed cell. The last geometry is calculated again, from its own orbitals, since the stress settles later than the energy. The forces' change between such repeats is their noise, and can take them a little over the limit.

Strain 1 is ε₁ = 1%.

```
point 1
DAV:  12    -0.306147308543E+03    0.16908E-06   -0.59933E-07  2016   0.149E-02
   1 F= -.30614731E+03 E0= -.30614731E+03  d E =-.979079E-33
  in kB     -40.97164   -13.92542   -12.33570     0.00000     0.46675     0.00000
  largest force 200.5 meV/Å
point 2
DAV:   9    -0.306153637132E+03   -0.10872E-05   -0.11061E-05  2472   0.875E-02
   1 F= -.30615364E+03 E0= -.30615364E+03  d E =-.837778E-17
  in kB     -34.31068   -15.63633    -9.09672     0.00000     1.94775     0.00000
  largest force 13.4 meV/Å
point 3
DAV:   7    -0.306153678776E+03    0.22157E-06   -0.12873E-06  2120   0.377E-02
   1 F= -.30615368E+03 E0= -.30615368E+03  d E =-.503098E-11
  in kB     -34.48643   -15.31975    -8.63999     0.00000     2.21929     0.00000
  largest force 6.3 meV/Å
point 4
DAV:   7    -0.306153688402E+03    0.16429E-06   -0.12127E-06  1736   0.229E-02
   1 F= -.30615369E+03 E0= -.30615369E+03  d E =-.230787E-35
  in kB     -34.43699   -15.41413    -8.70680     0.00000     2.12728     0.00000
  largest force 1.6 meV/Å
point 5
DAV:  14    -0.306153688623E+03   -0.14152E-07   -0.25452E-08  1656   0.181E-03
   1 F= -.30615369E+03 E0= -.30615369E+03  d E =-.249829E-32
  in kB     -34.58980   -15.56850    -8.86340     0.00000     2.12695     0.00000
  largest force 1.4 meV/Å
point 6
DAV:  14    -0.306153688716E+03   -0.31068E-08   -0.46701E-09  1560   0.632E-04
   1 F= -.30615369E+03 E0= -.30615369E+03  d E =-.138086E-30
  in kB     -34.58930   -15.56834    -8.86324     0.00000     2.12686     0.00000
  largest force 1.4 meV/Å
```

The last point's cell, positions and forces are:

```
  volume of cell :      299.13
      direct lattice vectors                 reciprocal lattice vectors
     4.220263900  2.412446000  4.896825400     0.118476003  0.069086174  0.068071313
    -4.220263900  2.412446000  4.896825400    -0.118476003  0.069086174  0.068071313
    -0.000000000 -4.824892100  4.896825400     0.000000000 -0.138172348  0.068071312

 POSITION                                       TOTAL-FORCE (eV/Angst)
 -----------------------------------------------------------------------------------
      0.00000     -2.97561      6.35673        -0.000000     -0.000235     -0.000472
     -2.59292      1.48813      6.36254         0.000797     -0.000425      0.000050
      2.59292      1.48813      6.36254        -0.000797     -0.000425      0.000050
      0.00000     -1.78438      3.46932        -0.000000     -0.000208     -0.000444
     -1.56284      0.89232      3.47100        -0.000785     -0.000446      0.000034
      1.56284      0.89232      3.47100         0.000785     -0.000446      0.000034
      0.00000     -1.77388      8.42273        -0.000000      0.000355      0.000663
     -1.55176      0.88588      8.43007        -0.000180     -0.000126      0.000056
      1.55176      0.88588      8.43007         0.000180     -0.000126      0.000056
     -0.00000      1.78438     11.22116        -0.000000      0.000208      0.000444
      1.56284     -0.89232     11.21947         0.000785      0.000446     -0.000034
     -1.56284     -0.89232     11.21947        -0.000785      0.000446     -0.000034
      2.59292     -1.48813      8.32794        -0.000797      0.000425     -0.000050
     -2.59292     -1.48813      8.32794         0.000797      0.000425     -0.000050
      0.00000      2.97561      8.33374        -0.000000      0.000235      0.000472
      1.55176     -0.88588      6.26040         0.000180      0.000126     -0.000056
     -1.55176     -0.88588      6.26040        -0.000180      0.000126     -0.000056
      0.00000      1.77388      6.26774        -0.000000     -0.000355     -0.000663
      1.39591     -2.40276      7.33978        -0.000960      0.000005      0.000142
     -2.80399     -0.00000      7.34524        -0.001354     -0.000000     -0.000000
      1.39591      2.40276      7.35070        -0.000960     -0.000005     -0.000142
      2.80399     -0.00000      7.34524         0.001354      0.000000      0.000000
     -1.39591     -2.40276      7.33978         0.000960      0.000005      0.000142
     -1.39591      2.40276      7.35070         0.000960     -0.000005     -0.000142
     -0.00000      0.00173      4.87047        -0.000000      0.000014     -0.000129
      0.00000     -0.00173      9.82001        -0.000000     -0.000014      0.000129
 -----------------------------------------------------------------------------------
    total drift:                                0.000000      0.000000      0.000000
```

Strain 1 reversed is ε₁ = −1%.

```
point 1
DAV:   9    -0.306144850517E+03   -0.65469E-06   -0.87175E-06  2784   0.672E-02
   1 F= -.30614485E+03 E0= -.30614485E+03  d E =-.584186E-20
  in kB      39.69909    10.55513     9.42985     0.00000    -0.21035     0.00000
  largest force 218.6 meV/Å
point 2
DAV:  10    -0.306151393454E+03    0.37544E-07   -0.41220E-06  2264   0.472E-02
   1 F= -.30615139E+03 E0= -.30615139E+03  d E =-.329502E-20
  in kB      32.12993    12.57276     5.91706     0.00000    -1.99620     0.00000
  largest force 18.0 meV/Å
point 3
DAV:   7    -0.306151434563E+03    0.36831E-07   -0.11147E-06  2072   0.283E-02
   1 F= -.30615143E+03 E0= -.30615143E+03  d E =-.117803E-16
  in kB      32.18861    12.38832     5.53130     0.00000    -2.34270     0.00000
  largest force 4.2 meV/Å
point 4
DAV:   5    -0.306151447214E+03    0.14340E-06   -0.12967E-05  3472   0.190E-02
   1 F= -.30615145E+03 E0= -.30615145E+03  d E =-.348483E-16
  in kB      32.06884    12.43381     5.51827     0.00000    -2.28619     0.00000
  largest force 4.4 meV/Å
point 5
DAV:  14    -0.306151446374E+03   -0.39636E-07   -0.62770E-08  1680   0.387E-03
   1 F= -.30615145E+03 E0= -.30615145E+03  d E =-.104465E-15
  in kB      32.02102    12.44562     5.61651     0.00000    -2.24052     0.00000
  largest force 2.0 meV/Å
point 6
DAV:  14    -0.306151446476E+03   -0.82582E-09   -0.79509E-09  1536   0.116E-03
   1 F= -.30615145E+03 E0= -.30615145E+03  d E =-.209725E-15
  in kB      32.02121    12.44525     5.61635     0.00000    -2.24027     0.00000
  largest force 2.1 meV/Å
```

The last point's cell, positions and forces are:

```
  volume of cell :      293.21
      direct lattice vectors                 reciprocal lattice vectors
     4.136694300  2.412446000  4.896825400     0.120869458  0.069086174  0.068071313
    -4.136694300  2.412446000  4.896825400    -0.120869458  0.069086174  0.068071313
     0.000000000 -4.824892100  4.896825400    -0.000000000 -0.138172348  0.068071312

 POSITION                                       TOTAL-FORCE (eV/Angst)
 -----------------------------------------------------------------------------------
     -0.00000     -2.97908      6.36371         0.000000      0.000182     -0.001392
     -2.56438      1.48888      6.35676         0.002023      0.000173     -0.000333
      2.56438      1.48888      6.35676        -0.002023      0.000173     -0.000333
     -0.00000     -1.78528      3.47613        -0.000000      0.001309      0.000195
     -1.52888      0.89268      3.47442         0.001007      0.000253      0.000046
      1.52888      0.89268      3.47442        -0.001007      0.000253      0.000046
      0.00000     -1.77161      8.43199        -0.000000      0.000310     -0.001119
     -1.51804      0.88730      8.42318        -0.000688     -0.000296      0.001402
      1.51804      0.88730      8.42318         0.000688     -0.000296      0.001402
      0.00000      1.78528     11.21434         0.000000     -0.001309     -0.000195
      1.52888     -0.89268     11.21606        -0.001007     -0.000253     -0.000046
     -1.52888     -0.89268     11.21606         0.001007     -0.000253     -0.000046
      2.56438     -1.48888      8.33372        -0.002023     -0.000173      0.000333
     -2.56438     -1.48888      8.33372         0.002023     -0.000173      0.000333
     -0.00000      2.97908      8.32677        -0.000000     -0.000182      0.001392
      1.51804     -0.88730      6.26730         0.000688      0.000296     -0.001402
     -1.51804     -0.88730      6.26730        -0.000688      0.000296     -0.001402
      0.00000      1.77161      6.25849        -0.000000     -0.000310      0.001119
      1.37869     -2.40280      7.35142         0.000955     -0.000082      0.001260
     -2.74471     -0.00000      7.34524         0.000974      0.000000      0.000000
      1.37869      2.40280      7.33906         0.000955      0.000082     -0.001260
      2.74471     -0.00000      7.34524        -0.000974      0.000000     -0.000000
     -1.37869     -2.40280      7.35142        -0.000955     -0.000082      0.001260
     -1.37869      2.40280      7.33906        -0.000955      0.000082     -0.001260
      0.00000     -0.00207      4.87055        -0.000000     -0.000077     -0.000089
      0.00000      0.00207      9.81993        -0.000000      0.000077      0.000089
 -----------------------------------------------------------------------------------
    total drift:                               -0.000000     -0.000000      0.000000
```

Strain 2 is ε₃ = 1%, ε₄ = 1.5%.

```
point 1
DAV:  11    -0.306123863691E+03   -0.40196E-06   -0.75338E-06  2576   0.180E-02
   1 F= -.30612386E+03 E0= -.30612386E+03  d E =-.168031E-17
  in kB     -11.55398   -12.27090   -34.44953     0.00000   -21.24913     0.00000
  largest force 429.0 meV/Å
point 2
DAV:  11    -0.306157389265E+03    0.42022E-07   -0.79110E-06  2560   0.332E-02
   1 F= -.30615739E+03 E0= -.30615739E+03  d E =-.842034E-39
  in kB      -6.10859   -11.86158   -18.62971     0.00000    -7.98589     0.00000
  largest force 21.0 meV/Å
point 3
DAV:   7    -0.306157572443E+03    0.59457E-06   -0.22407E-06  2224   0.361E-02
   1 F= -.30615757E+03 E0= -.30615757E+03  d E =-.257289E-30
  in kB      -5.51448   -12.17072   -19.30458     0.00000    -8.01377     0.00000
  largest force 5.7 meV/Å
point 4
DAV:   6    -0.306157571585E+03   -0.59962E-06   -0.69777E-06  3096   0.264E-02
   1 F= -.30615757E+03 E0= -.30615757E+03  d E =-.501225E-34
  in kB      -5.72052   -12.18488   -19.32521     0.00000    -7.81900     0.00000
  largest force 4.6 meV/Å
point 5
DAV:  14    -0.306157576107E+03    0.40454E-08   -0.85121E-08  1680   0.333E-03
   1 F= -.30615758E+03 E0= -.30615758E+03  d E =-.128566E-31
  in kB      -5.58768   -12.13049   -19.17227     0.00000    -7.84820     0.00000
  largest force 2.9 meV/Å
point 6
DAV:  14    -0.306157576087E+03   -0.76398E-09   -0.82345E-09  1584   0.110E-03
   1 F= -.30615758E+03 E0= -.30615758E+03  d E =-.198500E-30
  in kB      -5.59005   -12.13293   -19.17386     0.00000    -7.84880     0.00000
  largest force 2.3 meV/Å
```

The last point's cell, positions and forces are:

```
  volume of cell :      299.12
      direct lattice vectors                 reciprocal lattice vectors
     4.178479100  2.449172200  4.963887000     0.119660764  0.068584514  0.066888049
    -4.178479100  2.449172200  4.963887000    -0.119660764  0.068584514  0.066888049
    -0.000000000 -4.788165900  4.909607000     0.000000000 -0.138685552  0.068427182

 POSITION                                       TOTAL-FORCE (eV/Angst)
 -----------------------------------------------------------------------------------
      0.00000     -2.90732      6.41803        -0.000000     -0.000139      0.000072
     -2.58322      1.54975      6.44168         0.001104     -0.000098     -0.000184
      2.58322      1.54975      6.44168        -0.001104     -0.000098     -0.000184
     -0.00000     -1.76387      3.48606        -0.000000     -0.000086      0.000032
     -1.54761      0.90500      3.50672        -0.000504      0.000214      0.000464
      1.54761      0.90500      3.50672         0.000504      0.000214      0.000464
      0.00000     -1.71275      8.49866        -0.000000      0.000254     -0.000204
     -1.53749      0.93459      8.50757        -0.000627     -0.000022      0.000635
      1.53749      0.93459      8.50757         0.000627     -0.000022      0.000635
      0.00000      1.87404     11.35133        -0.000000      0.000086     -0.000032
      1.54761     -0.79482     11.33066         0.000504     -0.000214     -0.000464
     -1.54761     -0.79482     11.33066        -0.000504     -0.000214     -0.000464
      2.58322     -1.43957      8.39570        -0.001104      0.000098      0.000184
     -2.58322     -1.43957      8.39570         0.001104      0.000098      0.000184
      0.00000      3.01750      8.41935        -0.000000      0.000139     -0.000072
      1.53749     -0.82441      6.32981         0.000627      0.000022     -0.000635
     -1.53749     -0.82441      6.32981        -0.000627      0.000022     -0.000635
     -0.00000      1.82293      6.33872        -0.000000     -0.000254      0.000204
      1.38825     -2.34344      7.40914         0.000176      0.000184      0.002287
     -2.77909      0.05509      7.41869         0.000481     -0.000000     -0.000000
      1.38825      2.45362      7.42824         0.000176     -0.000184     -0.002287
      2.77909      0.05509      7.41869        -0.000481     -0.000000      0.000000
     -1.38825     -2.34344      7.40914        -0.000176      0.000184      0.002287
     -1.38825      2.45362      7.42824        -0.000176     -0.000184     -0.002287
      0.00000      0.03214      4.92029        -0.000000     -0.000185     -0.000004
      0.00000      0.07804      9.91709        -0.000000      0.000185      0.000004
 -----------------------------------------------------------------------------------
    total drift:                               -0.000000     -0.000000     -0.000000
```

Strain 2 reversed is ε₃ = −1%, ε₄ = −1.5%.

```
point 1
DAV:  10    -0.306118822250E+03   -0.10574E-05   -0.89913E-06  2752   0.332E-02
   1 F= -.30611882E+03 E0= -.30611882E+03  d E =-.163603E-28
  in kB       9.25688    10.56768    32.85473     0.00000    23.25399     0.00000
  largest force 464.7 meV/Å
point 2
DAV:  11    -0.306153134470E+03   -0.45662E-06   -0.70676E-06  2424   0.306E-02
   1 F= -.30615313E+03 E0= -.30615313E+03  d E =-.134589E-21
  in kB       2.77537     8.77725    16.20889     0.00000     9.36100     0.00000
  largest force 35.8 meV/Å
point 3
DAV:   7    -0.306153367482E+03    0.11454E-05   -0.18279E-06  2200   0.342E-02
   1 F= -.30615337E+03 E0= -.30615337E+03  d E =-.775314E-18
  in kB       2.13613     9.26323    16.64526     0.00000     8.89416     0.00000
  largest force 10.6 meV/Å
point 4
DAV:   7    -0.306153403115E+03    0.32415E-06   -0.12747E-06  1960   0.287E-02
   1 F= -.30615340E+03 E0= -.30615340E+03  d E =-.304604E-16
  in kB       2.33931     9.18028    16.68572     0.00000     8.53122     0.00000
  largest force 2.8 meV/Å
point 5
DAV:  14    -0.306153403293E+03    0.36234E-08   -0.21076E-08  1680   0.187E-03
   1 F= -.30615340E+03 E0= -.30615340E+03  d E =-.244722E-14
  in kB       2.17461     9.00570    16.51447     0.00000     8.53662     0.00000
  largest force 2.2 meV/Å
point 6
DAV:  14    -0.306153403264E+03   -0.18554E-09   -0.38914E-09  1528   0.736E-04
   1 F= -.30615340E+03 E0= -.30615340E+03  d E =-.176855E-13
  in kB       2.17495     9.00568    16.51433     0.00000     8.53694     0.00000
  largest force 2.2 meV/Å
```

The last point's cell, positions and forces are:

```
  volume of cell :      293.19
      direct lattice vectors                 reciprocal lattice vectors
     4.178479100  2.375719800  4.829763800     0.119660764  0.069605820  0.069286219
    -4.178479100  2.375719800  4.829763800    -0.119660764  0.069605820  0.069286219
     0.000000000 -4.861618300  4.884043800     0.000000000 -0.137664479  0.067715988

 POSITION                                       TOTAL-FORCE (eV/Angst)
 -----------------------------------------------------------------------------------
      0.00000     -3.04807      6.29842        -0.000000      0.000491      0.000912
     -2.57303      1.42812      6.27955         0.001685     -0.000067     -0.001485
      2.57303      1.42812      6.27955        -0.001685     -0.000067     -0.001485
      0.00000     -1.80780      3.45994        -0.000000     -0.001601     -0.000638
     -1.54305      0.88046      3.43810        -0.000944     -0.000462      0.001633
      1.54305      0.88046      3.43810         0.000944     -0.000462      0.001633
     -0.00000     -1.83555      8.35264        -0.000000     -0.000678      0.000681
     -1.53207      0.83759      8.34673        -0.000737      0.000175      0.001448
      1.53207      0.83759      8.34673         0.000737      0.000175      0.001448
     -0.00000      1.69762     11.08363        -0.000000      0.001601      0.000638
      1.54305     -0.99064     11.10547         0.000944      0.000462     -0.001633
     -1.54305     -0.99064     11.10547        -0.000944      0.000462     -0.001633
      2.57303     -1.53830      8.26403        -0.001685      0.000067      0.001485
     -2.57303     -1.53830      8.26403         0.001685      0.000067      0.001485
      0.00000      2.93789      8.24515        -0.000000     -0.000491     -0.000912
      1.53207     -0.94777      6.19684         0.000737     -0.000175     -0.001448
     -1.53207     -0.94777      6.19684        -0.000737     -0.000175     -0.001448
      0.00000      1.72537      6.19093        -0.000000      0.000678     -0.000681
      1.38598     -2.46249      7.27840        -0.000296     -0.000119      0.001088
     -2.76983     -0.05509      7.27179        -0.000389     -0.000000     -0.000000
      1.38598      2.35231      7.26517        -0.000296      0.000119     -0.001088
      2.76983     -0.05509      7.27179         0.000389      0.000000      0.000000
     -1.38598     -2.46249      7.27840         0.000296     -0.000119      0.001088
     -1.38598      2.35231      7.26517         0.000296      0.000119     -0.001088
      0.00000     -0.03003      4.82100        -0.000000      0.000289     -0.000199
      0.00000     -0.08015      9.72257        -0.000000     -0.000289      0.000199
 -----------------------------------------------------------------------------------
    total drift:                               -0.000000     -0.000000      0.000000
```

### From the stresses to their changes

With a finite basis, VASP's normal stresses carry an offset, which its energies don't, and which falls as one over the volume. It can be read from any strain that changes the volume, provided that both its cells settled and stayed in the same state. Between the two signs, Simpson's rule gives the work per volume as (σ₊ + 4σ₀ + σ₋)·ε/3, and the excess of that over the rise in energy per volume, divided by the change in relative volume, is the offset.

| strain | work (MPa) | rise in energy (MPa) | change in relative volume | offset (GPa) |
| --- | --- | --- | --- | --- |
| 1 | 3.52 | -1.21 | 0.020 | 0.236 |
| 2 | 3.08 | -2.26 | 0.020 | 0.267 |

Their median, 0.252 GPa, times the unstrained volume over the cell's own, is taken off every normal stress from here on. The values span 0.030 GPa. That leaves the unstrained cell with a stress of -0.052 -0.052 -0.061 0.000 0.000 0.000 GPa.

Strain 1. Less the offset, the relaxed stress is 3.210 1.308 0.637 -0.213 0.000 0.000 GPa, and the opposite strain's -3.456 -1.499 -0.816 0.224 0.000 0.000. Half their difference is 3.333 1.403 0.726 -0.218 0.000 0.000 GPa. From the first points, with the atoms clamped, it is 4.036 1.227 1.091 -0.034 0.000 0.000 GPa. The atoms relaxed away from where the strain put them. Taking half the difference between the two signs, the root mean square and the largest shift of each element are, in mÅ: O 6.4 and 11.9; As 6.5 and 7.8; Er 1.9 and 1.9.

Strain 2. Less the offset, the relaxed stress is 0.310 0.964 1.668 0.785 0.000 0.000 GPa, and the opposite strain's -0.472 -1.155 -1.906 -0.854 0.000 0.000. Half their difference is 0.391 1.059 1.787 0.819 0.000 0.000 GPa. From the first points, with the atoms clamped, it is 1.043 1.144 3.368 2.225 0.000 0.000 GPa. The atoms relaxed away from where the strain put them. Taking half the difference between the two signs, the root mean square and the largest shift of each element are, in mÅ: O 16.9 and 29.3; As 9.3 and 10.9; Er 5.5 and 5.5.

### Checks

The energies give a second estimate of each strain's stiffness, ε·Cε/|ε|², which owes nothing to the stresses. It can be much noisier, since the number of plane waves changes in steps with the cell, and so is only a check against gross errors. The sag is the work done on a cell, by the trapezoid rule, less its rise in energy, as a mean over the two signs. It is near zero if the response is linear, and large if the atoms or electrons fell into another state.

| strain | stiffness from the stresses (GPa) | from the energies (GPa) | mean sag (meV/atom) | largest shift of an atom (mÅ) | largest stress that the fit misses (GPa) |
| --- | --- | --- | --- | --- | --- |
| 1 | 333.3 | 331.2 | 0.008 | 12.1 | 0.004 |
| 2 | 92.8 | 92.2 | 0.007 | 30.6 | 0.002 |

To test the k-mesh, strain 1's relaxed cells were calculated again on a 4×4×4 mesh, without relaxing further. Less the offset, the stress came out, in GPa, as:

```
strain 1          3.2073 1.3055 0.6359 -0.2126 0.0000 0.0000
strain 1 reversed -3.4586 -1.5004 -0.8165 0.2240 0.0000 0.0000
```

Divided by the strain's smallest component, 1%, the change in half their difference moves a constant by at most 0.03 GPa.

To test the strain's size, strain 2 was repeated at half of it.

For ε₃ = 0.5%, ε₄ = 0.75%, the points were:

```
point 1
DAV:  10    -0.306168363485E+03   -0.43596E-06   -0.20964E-06  2416   0.419E-02
   1 F= -.30616836E+03 E0= -.30616836E+03  d E =-.152055E-27
  in kB      -6.89045    -7.32812   -18.37085     0.00000   -10.86822     0.00000
  largest force 219.4 meV/Å
point 2
DAV:   9    -0.306177036608E+03   -0.54048E-06   -0.49555E-06  2584   0.279E-02
   1 F= -.30617704E+03 E0= -.30617704E+03  d E =-.411973E-16
  in kB      -4.03564    -6.98518   -10.42368     0.00000    -4.17006     0.00000
  largest force 10.8 meV/Å
point 3
DAV:   6    -0.306177083457E+03   -0.11938E-05   -0.12380E-05  3696   0.246E-02
   1 F= -.30617708E+03 E0= -.30617708E+03  d E =-.595715E-41
  in kB      -3.93582    -7.29342   -10.81426     0.00000    -4.11658     0.00000
  largest force 4.4 meV/Å
point 4
DAV:   6    -0.306177085518E+03   -0.50302E-06   -0.53951E-06  2560   0.197E-02
   1 F= -.30617709E+03 E0= -.30617709E+03  d E =-.558109E-31
  in kB      -4.00265    -7.27415   -10.85901     0.00000    -3.99750     0.00000
  largest force 3.7 meV/Å
point 5
DAV:  14    -0.306177085070E+03   -0.12114E-08   -0.66161E-08  1680   0.318E-03
   1 F= -.30617709E+03 E0= -.30617709E+03  d E =-.815970E-34
  in kB      -3.85496    -7.15876   -10.67402     0.00000    -4.00961     0.00000
  largest force 2.0 meV/Å
point 6
DAV:  14    -0.306177085043E+03   -0.33033E-08   -0.75410E-09  1608   0.110E-03
   1 F= -.30617709E+03 E0= -.30617709E+03  d E =-.161111E-32
  in kB      -3.85549    -7.15595   -10.67455     0.00000    -4.01073     0.00000
  largest force 1.5 meV/Å
```

For ε₃ = −0.5%, ε₄ = −0.75%, the points were:

```
point 1
DAV:   9    -0.306167204994E+03   -0.47322E-06   -0.22674E-06  2432   0.642E-02
   1 F= -.30616720E+03 E0= -.30616720E+03  d E =-.362476E-30
  in kB       3.41077     3.99397    15.15869     0.00000    11.37145    -0.00000
  largest force 227.0 meV/Å
point 2
DAV:   9    -0.306175540809E+03    0.21494E-06   -0.38110E-06  2448   0.574E-02
   1 F= -.30617554E+03 E0= -.30617554E+03  d E =-.244273E-31
  in kB       0.31800     3.28207     6.95837     0.00000     4.48171     0.00000
  largest force 16.0 meV/Å
point 3
DAV:   6    -0.306175582483E+03   -0.18235E-06   -0.39421E-06  2424   0.169E-02
   1 F= -.30617558E+03 E0= -.30617558E+03  d E =-.603994E-27
  in kB       0.10076     3.50224     7.20024     0.00000     4.24939     0.00000
  largest force 6.3 meV/Å
point 4
DAV:   6    -0.306175586301E+03   -0.47211E-06   -0.56945E-06  2792   0.197E-02
   1 F= -.30617559E+03 E0= -.30617559E+03  d E =-.201683E-21
  in kB       0.24010     3.51366     7.29995     0.00000     4.06300     0.00000
  largest force 4.9 meV/Å
point 5
DAV:  14    -0.306175590573E+03   -0.25815E-07   -0.86163E-08  1680   0.366E-03
   1 F= -.30617559E+03 E0= -.30617559E+03  d E =-.224156E-15
  in kB       0.09831     3.37601     7.10771     0.00000     4.12012     0.00000
  largest force 1.9 meV/Å
point 6
DAV:  14    -0.306175590612E+03   -0.94587E-09   -0.79616E-09  1632   0.970E-04
   1 F= -.30617559E+03 E0= -.30617559E+03  d E =-.287737E-12
  in kB       0.09686     3.37092     7.10567     0.00000     4.12248     0.00000
  largest force 1.2 meV/Å
```

Less the offset, the relaxed stress is 0.135 0.465 0.817 0.401 0.000 0.000 GPa, and the opposite strain's -0.263 -0.590 -0.963 -0.412 0.000 0.000. Half their difference is 0.199 0.528 0.890 0.407 0.000 0.000 GPa. Doubled, that is 0.398 1.055 1.781 0.813 0.000 0.000 GPa, against the whole strain's 0.391 1.059 1.787 0.819 0.000 0.000. The difference has a part of 0.0012 GPa that is common to the three normal stresses, and at most 0.0082 GPa besides. The first is read as noise in the pressure, which any strain would have, and over a normal strain of 1% it is 0.12 GPa in a constant. The second holds noise as well as any curvature, and over the whole strain's smallest component, 1%, it is 0.82 GPa.

### The tensor

A least-squares fit of a tensor with the crystal's symmetry to all these stresses has 2 to spare. It leaves at most 0.37 GPa unexplained in a constant, and a standard deviation of 0.30 GPa. With the atoms relaxed it is, in GPa:

```
   333.3    140.3     72.6    -22.2      0.0      0.0
   140.3    333.3     72.6     22.2      0.0      0.0
    72.6     72.6    178.7      0.0      0.0      0.0
   -22.2     22.2      0.0     54.6      0.0      0.0
     0.0      0.0      0.0      0.0     54.6    -22.2
     0.0      0.0      0.0      0.0    -22.2     96.5
```

With the atoms clamped it is:

```
   403.6    122.7    109.3     -3.4      0.0      0.0
   122.7    403.6    109.3      3.4      0.0      0.0
   109.3    109.3    336.8      0.0      0.0      0.0
    -3.4      3.4      0.0    148.3      0.0      0.0
     0.0      0.0      0.0      0.0    148.3     -3.4
     0.0      0.0      0.0      0.0     -3.4    140.5
```

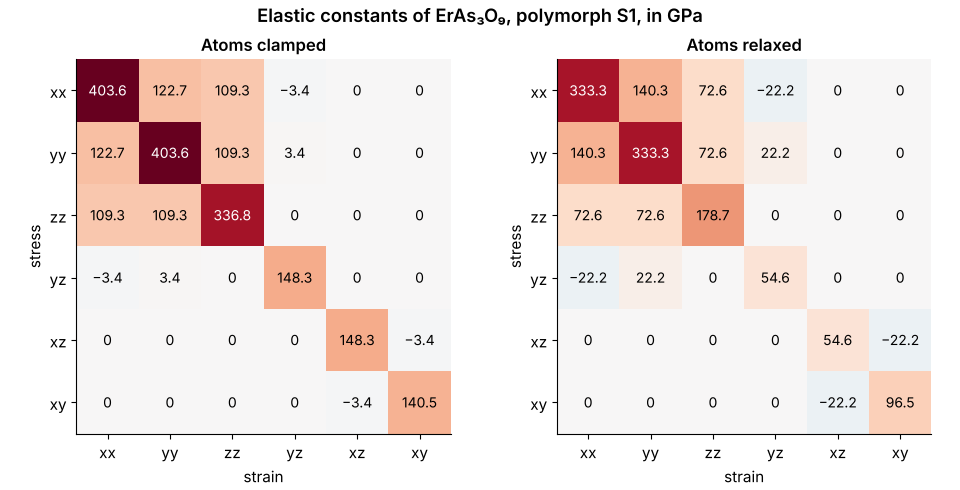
The elastic constants of polymorph S1 in GPa, with the atoms carried along by the strain (left) and after they relax (right). The atoms' own relaxation lowers the six diagonal constants by 17 to 63%.

The error bar of a constant is taken as the root of the summed squares of the fit's scatter, the change with the mesh and the change with the size of the strain, which is √(0.30² + 0.03² + 0.82²) = 0.87 GPa. A constant with an index of 1, 2 or 3 also has the noise in the pressure, which makes √(0.87² + 0.12²) = 0.88 GPa. It covers those alone, as far as the runs here test them. It leaves out the cutoff, the Fourier grids, the limit on forces, the stress left in the unstrained cell, the functional's error and the effect of temperature.

A crystal is mechanically stable if every strain costs energy, which needs all six eigenvalues to be positive in Kelvin's form, where each shear's row and column is multiplied by √2. They are 90.1, 90.1, 146.5, 212.2, 212.2 and 505.8 GPa. It is mechanically stable, since the tensor's least eigenvalue is 90.1 GPa, for a strain in the proportions ε₁ = 0.22, ε₂ = −0.22, ε₄ = 1. This tests uniform strains only. The atoms relax within each strained cell's own size and symmetry, so an unstable vibration need not show.

### A polycrystal's moduli

The compliance is the tensor's inverse. In 1/TPa it is:

```
    4.06    -1.65    -0.98     2.32     0.00     0.00
   -1.65     4.06    -0.98    -2.32     0.00     0.00
   -0.98    -0.98     6.39     0.00     0.00     0.00
    2.32    -2.32     0.00    20.20     0.00     0.00
    0.00     0.00     0.00     0.00    20.20     4.65
    0.00     0.00     0.00     0.00     4.65    11.43
```

Voigt's bound gives every grain the same strain. With A = C₁₁ + C₂₂ + C₃₃ = 845.3, B = C₁₂ + C₁₃ + C₂₃ = 285.4 and D = C₄₄ + C₅₅ + C₆₆ = 205.7 GPa, the bulk modulus is (A + 2B)/9 = 157.4 GPa and the shear modulus (A − B + 3D)/15 = 78.5 GPa. Reuss's bound gives every grain the same stress. The same sums of the compliance are A′ = 14.52, B′ = -3.61 and D′ = 51.83 per TPa, so the bulk modulus is 1/(A′ + 2B′) = 137.0 GPa and the shear modulus 15/(4A′ − 4B′ + 3D′) = 65.8 GPa.

Hill's means of the two bounds are K = 147.2 GPa and G = 72.1 GPa. Young's modulus is then 9KG/(3K + G) = 186.0 GPa, and Poisson's ratio (3K − 2G)/(6K + 2G) = 0.289. The universal index of anisotropy comes from the ratios of the bounds, as 5 × 78.471/65.786 + 157.352/137.031 − 6 = 1.11, where an isotropic solid has 0.

Pugh's ratio K/G is 2.04. The larger it is, the more easily the crystal shears for its resistance to compression.

### How it depends on direction

Written with four indices, C_ijkl is the entry of Voigt's matrix, and S_ijkl is that of the compliance above, halved for each of its two pairs of indices that is a shear. Along a unit vector n, Young's modulus is 1/(S_ijkl n_i n_j n_k n_l), and the linear compressibility, by which a pressure shortens that direction, is S_ijkk n_i n_j. The shear modulus and Poisson's ratio also depend on a second direction at right angles, so the table has their ranges. The squares of the three sound speeds are the eigenvalues of C_ijkl n_j n_l over the density. The directions are those of the conventional cell.

| direction | Young's modulus (GPa) | linear compressibility (1/TPa) | shear modulus (GPa) | Poisson's ratio | sound speeds (km/s) |
| --- | --- | --- | --- | --- | --- |
| [1 0 0] | 246.1 | 1.43 | 45.0 to 106.1 | 0.03 to 0.62 | 2.74, 4.20, 7.45 |
| [0 0 1] | 156.5 | 4.43 | 49.5 | 0.15 | 3.01, 3.01, 5.45 |
| [1 −1 0] | 246.1 | 1.43 | 49.5 to 87.5 | 0.24 to 0.41 | 2.97, 4.01, 7.47 |
| [1 0 1] | 137.7 | 3.70 | 50.8 to 78.0 | 0.11 to 0.38 | 3.08, 3.77, 5.68 |
| [1 −1 1] | 165.4 | 2.95 | 48.7 to 81.0 | 0.02 to 0.49 | 2.97, 3.58, 6.51 |
| [1 −1 −1] | 120.0 | 2.95 | 80.1 to 89.0 | 0.30 to 0.35 | 3.76, 4.03, 5.80 |

Over all directions, given as Cartesian unit vectors, Young's modulus runs from 120.0 GPa along (0.00, -0.71, 0.71) to 279.2 GPa along (0.85, 0.49, -0.20), and the linear compressibility runs from 1.43 per TPa along (1.00, 0.00, 0.00) to 4.43 per TPa along (0.00, 0.00, 1.00). The shear modulus runs from 45.0 to 106.1 GPa, and Poisson's ratio from 0.02 to 0.62.

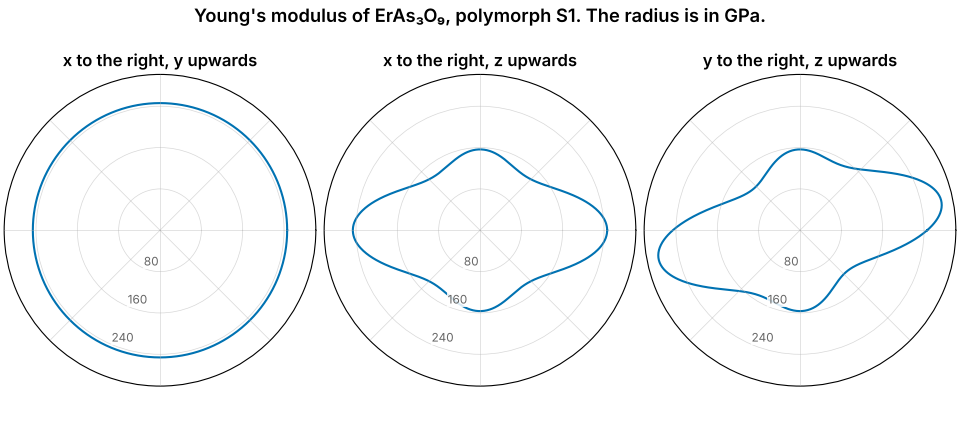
Young's modulus of polymorph S1 along each direction in the three Cartesian planes. An isotropic solid would give three equal circles. Over all directions, in these planes or not, it runs from 120.0 to 279.2 GPa.

### Sound and the Debye temperature

With the standard atomic masses, the cell's 1072.03 u in 296.17 Å³ make a density ρ of 6.011 g/cm³. In a polycrystal the longitudinal speed is √((K + 4G/3)/ρ) = 6.363 km/s and the transverse √(G/ρ) = 3.464 km/s. With these as v_l and v_t, Debye's mean speed is v = [(2/v_t³ + 1/v_l³)/3]^(−1/3) = 3.864 km/s. Averaging the single crystal's own 1/v³ over directions gives 3.779 km/s instead. With 26 atoms in the cell, Debye's wave number is k_D = (6π² N/V)^(1/3) = 1.7323 per Å, and the Debye temperature is ħ k_D v/k_B = 511 K. It governs the lattice's heat capacity at low temperatures, and ignores the optical branches.

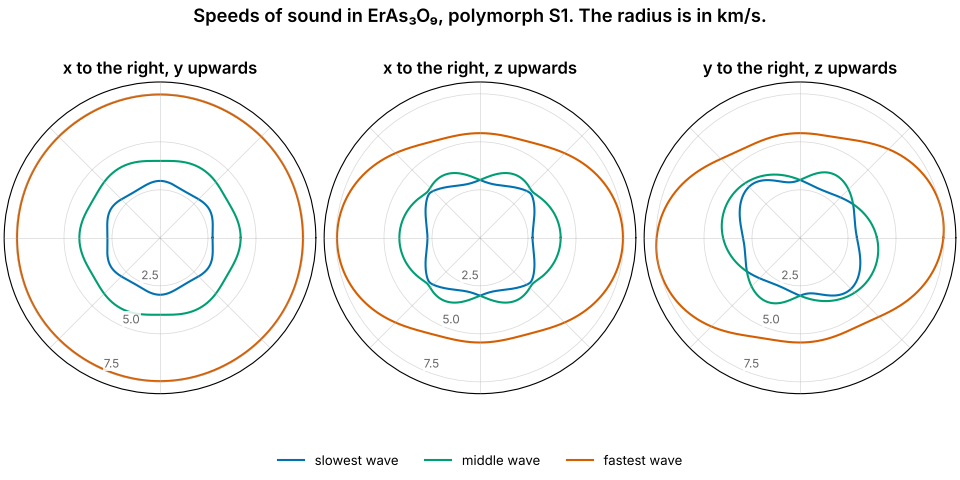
The phase speeds of the three sound waves of polymorph S1 along each direction in the three Cartesian planes. In these planes the slowest falls to 2.74 km/s, and the fastest reaches 7.52 km/s.

For error bars, the working above was repeated on 1,000 tensors. In each, every independent constant was shifted by a Gaussian draw with a standard deviation of 0.87 GPa. The noise in the pressure, 0.12 GPa, was drawn once for all the constants whose indices are both at most 3, and separately for each that has one such index. Half the range that holds the middle 68% of the results gives K = 147.2 ± 0.5 GPa, G = 72.1 ± 0.6 GPa, a Young's modulus of 186.0 ± 1.3 GPa, a Poisson's ratio of 0.289 ± 0.002, a longitudinal speed of 6.36 ± 0.01 km/s, a transverse speed of 3.46 ± 0.01 km/s and a Debye temperature of 511 ± 2 K. These leave out the uncertainty of Hill's mean itself, which the bounds put within ±10.2 GPa for K and ±6.3 GPa for G.

### Films

A film that is held to a substrate has an equal strain e in its plane and no stress on its faces. Its energy per volume is M e², where M is the plane's biaxial modulus, and its strain along the normal is proportional to e. The tensor gives these for the low-index planes:

| plane | biaxial modulus (GPa) | normal strain over e | energy at a misfit of 2% (meV/atom) |
| --- | --- | --- | --- |
| (1 0 0) | 248.1 | -0.68 | 7.1 |
| (0 0 1) | 414.7 | -0.81 | 11.8 |
| (1 1 0) | 260.6 | -0.64 | 7.4 |
| (1 0 1) | 203.7 | -1.04 | 5.8 |
| (1 0 −1) | 296.0 | -0.60 | 8.4 |
| (1 1 1) | 252.6 | -0.74 | 7.2 |

### How far to trust it

These are the constants of a perfect crystal at 0 K without vibrations. Warming usually softens a crystal, and pores soften a polycrystal much more. No error bar here covers the functional's own error.

## Compression and biaxial strain of ErAs3O9, polymorph S1

The elastic constants hold for small strains. These calculations go further, to see how the crystal stiffens under pressure, which of its bonds give way, and what it would cost to hold it to a substrate. They also follow its gap.

### The set-up

The settings and the unstrained structure are those of the elastic constants: VASP with plane waves up to 600 eV and r²SCAN+rVV10, in a cell of 26 atoms with a 3×3×3 k-mesh. There is no spin polarisation or spin–orbit coupling. The 4f electrons of Er are frozen in the core, as in the trivalent ion, so any moment of theirs, its coupling to strain and any change of valence are left out. Normal stresses first have the finite basis's offset taken off, which the strained cells put at 0.252 GPa, with tension positive, times the unstrained volume over the cell's own. The unstrained cell keeps a stress of -0.052 -0.052 -0.061 0.000 0.000 0.000 GPa, with tension positive and in the order xx, yy, zz, yz, xz, xy. All pressures, stresses and energies here are counted from the unstrained cell's. A gap is the least over the k-mesh and the two k-points at which an earlier k-mesh had its band edges, so an edge that moved elsewhere, or to another k-point that was equivalent before the strain, would be missed. The k-points are in the calculated cell's reciprocal vectors. A relaxation starts from a guess in the open learned potential PET-OMat, as far as that stays near the start, and DFT takes it to forces under 10 meV/Å, or 20 after eight points. One that doesn't get there may end by repeating its best geometry. For each point the listings have VASP's last cycle, its energy in eV and its stress, and then the largest force. The stress is in kbar, in the order xx, yy, zz, xy, yz, zx, and is positive in compression, so a tenth of the mean of the first three is a pressure in GPa. The unstrained cell's last point was:

```
DAV:   5    -0.306183176578E+03   -0.12929E-07   -0.12289E-07  1008   0.512E-03
   1 F= -.30618318E+03 E0= -.30618318E+03  d E =-.359847E-12
  in kB      -1.99447    -1.99447    -1.90212     0.00000    -0.00000    -0.00000
```

The levels, in eV, are:

```
on the mesh  k = -0.3333 0.3333 0.0000  highest filled 1.8799  lowest empty 6.9718
on the mesh  k = 0.0000 0.0000 0.0000  highest filled 1.8358  lowest empty 6.0576
at an edge   k = 0.5000 0.0000 0.5000  highest filled 1.9032  lowest empty 6.9408
at an edge   k = 0.0000 0.0000 0.0000  highest filled 1.8359  lowest empty 6.0575
```

The gap is 6.0575 − 1.9032 = 4.1543 eV.

### Under pressure

At each pressure the cell and the atoms relax to the least enthalpy, E + PV. The cell keeps its atoms and whatever symmetry it has, so a transition that needs a larger or less symmetric one would not show. Space groups are those found within 0.01 Å.

At a target of -2.00 GPa the points were:

```
point 1
DAV:   8    -0.306159910169E+03   -0.11110E-05   -0.28314E-06  1336   0.192E-02
   1 F= -.30615991E+03 E0= -.30615991E+03  d E =-.110102E-25
  in kB     -20.16841   -20.16841   -20.28914     0.00000     0.00000     0.00000
  largest force 11.2 meV/Å
point 2
DAV:   8    -0.306156690607E+03   -0.30492E-06   -0.32543E-07  1048   0.902E-03
   1 F= -.30615669E+03 E0= -.30615669E+03  d E =-.759771E-29
  in kB     -21.79344   -21.79344   -21.62337     0.00000    -0.00000     0.00000
  largest force 1.5 meV/Å
```

The last point's cell, positions and forces are:

```
  volume of cell :      300.63
      direct lattice vectors                 reciprocal lattice vectors
     4.190869408  2.419599564  4.941232636     0.119306987  0.068881921  0.067459551
    -4.190869408  2.419599564  4.941232636    -0.119306987  0.068881921  0.067459551
     0.000000000 -4.839199178  4.941232611    -0.000000000 -0.137763842  0.067459550

 POSITION                                       TOTAL-FORCE (eV/Angst)
 -----------------------------------------------------------------------------------
      0.00000     -2.98165      6.42747        -0.000000      0.000391     -0.000048
     -2.58219      1.49083      6.42747         0.000339     -0.000196     -0.000048
      2.58219      1.49083      6.42747        -0.000339     -0.000196     -0.000048
     -0.00000     -1.78913      3.49608        -0.000000      0.000337     -0.000132
     -1.54943      0.89457      3.49608         0.000292     -0.000169     -0.000132
      1.54943      0.89457      3.49608        -0.000292     -0.000169     -0.000132
      0.00000     -1.77613      8.49798        -0.000000     -0.001358      0.000610
     -1.53817      0.88806      8.49798        -0.001176      0.000679      0.000610
      1.53817      0.88806      8.49798         0.001176      0.000679      0.000610
     -0.00000      1.78913     11.32762        -0.000000     -0.000337      0.000132
      1.54943     -0.89457     11.32762        -0.000292      0.000169      0.000132
     -1.54943     -0.89457     11.32762         0.000292      0.000169      0.000132
      2.58219     -1.49083      8.39623        -0.000339      0.000196      0.000048
     -2.58219     -1.49083      8.39623         0.000339      0.000196      0.000048
     -0.00000      2.98165      8.39623        -0.000000     -0.000391      0.000048
      1.53817     -0.88806      6.32572         0.001176     -0.000679     -0.000610
     -1.53817     -0.88806      6.32572        -0.001176     -0.000679     -0.000610
      0.00000      1.77613      6.32572        -0.000000      0.001358     -0.000610
      1.39072     -2.40880      7.41185         0.000242     -0.000420     -0.000000
     -2.78144     -0.00000      7.41185        -0.000485      0.000000      0.000000
      1.39072      2.40880      7.41185         0.000242      0.000420      0.000000
      2.78144     -0.00000      7.41185         0.000485     -0.000000      0.000000
     -1.39072     -2.40880      7.41185        -0.000242     -0.000420     -0.000000
     -1.39072      2.40880      7.41185        -0.000242      0.000420      0.000000
     -0.00000     -0.00000      4.91557        -0.000000      0.000000     -0.000125
      0.00000     -0.00000      9.90812        -0.000000     -0.000000      0.000125
 -----------------------------------------------------------------------------------
    total drift:                                0.000000      0.000000      0.000000
```

The levels, in eV, are:

```
on the mesh  k = -0.3333 0.3333 0.0000  highest filled 1.7427  lowest empty 6.7695
on the mesh  k = 0.0000 0.0000 0.0000  highest filled 1.6926  lowest empty 5.8233
at an edge   k = 0.5000 0.0000 0.5000  highest filled 1.7624  lowest empty 6.7520
at an edge   k = 0.0000 0.0000 0.0000  highest filled 1.6926  lowest empty 5.8234
```

The gap is 5.8233 − 1.7624 = 4.0609 eV.

At a target of 2.00 GPa the points were:

```
point 1
DAV:   8    -0.306158862327E+03   -0.11647E-05   -0.37032E-06  1440   0.214E-02
   1 F= -.30615886E+03 E0= -.30615886E+03  d E =-.132415E-20
  in kB      16.16288    16.16288    16.31983     0.00000    -0.00000    -0.00000
  largest force 10.6 meV/Å
point 2
DAV:   8    -0.306155669980E+03    0.80797E-06   -0.39969E-07  1080   0.904E-03
   1 F= -.30615567E+03 E0= -.30615567E+03  d E =-.241786E-27
  in kB      18.01651    18.01651    18.12712     0.00000    -0.00000     0.00000
  largest force 3.2 meV/Å
```

The last point's cell, positions and forces are:

```
  volume of cell :      291.98
      direct lattice vectors                 reciprocal lattice vectors
     4.167018497  2.405829251  4.854135860     0.119989868  0.069276183  0.068669964
    -4.167018497  2.405829251  4.854135860    -0.119989868  0.069276183  0.068669964
     0.000000000 -4.811658502  4.854135860     0.000000000 -0.138552365  0.068669964

 POSITION                                       TOTAL-FORCE (eV/Angst)
 -----------------------------------------------------------------------------------
     -0.00000     -2.97324      6.29476         0.000000     -0.000515      0.003165
     -2.57490      1.48662      6.29476        -0.000446      0.000257      0.003165
      2.57490      1.48662      6.29476         0.000446      0.000257      0.003165
      0.00000     -1.78138      3.45018         0.000000     -0.002025     -0.001351
     -1.54272      0.89069      3.45018        -0.001754      0.001012     -0.001351
      1.54272      0.89069      3.45018         0.001754      0.001012     -0.001351
      0.00000     -1.76990      8.35857         0.000000      0.001530     -0.002810
     -1.53278      0.88495      8.35857         0.001325     -0.000765     -0.002810
      1.53278      0.88495      8.35857        -0.001325     -0.000765     -0.002810
      0.00000      1.78138     11.11223         0.000000      0.002025      0.001351
      1.54272     -0.89069     11.11223         0.001754     -0.001012      0.001351
     -1.54272     -0.89069     11.11223        -0.001754     -0.001012      0.001351
      2.57490     -1.48662      8.26764         0.000446     -0.000257     -0.003165
     -2.57490     -1.48662      8.26764        -0.000446     -0.000257     -0.003165
     -0.00000      2.97324      8.26764         0.000000      0.000515     -0.003165
      1.53278     -0.88495      6.20384        -0.001325      0.000765      0.002810
     -1.53278     -0.88495      6.20384         0.001325      0.000765      0.002810
     -0.00000      1.76990      6.20384         0.000000     -0.001530      0.002810
      1.38404     -2.39723      7.28120         0.000079     -0.000138      0.000000
     -2.76808     -0.00000      7.28120        -0.000159     -0.000000     -0.000000
      1.38404      2.39723      7.28120         0.000079      0.000138     -0.000000
      2.76808      0.00000      7.28120         0.000159      0.000000     -0.000000
     -1.38404     -2.39723      7.28120        -0.000079     -0.000138      0.000000
     -1.38404      2.39723      7.28120        -0.000079      0.000138     -0.000000
      0.00000     -0.00000      4.82751         0.000000     -0.000000      0.000197
     -0.00000     -0.00000      9.73490         0.000000      0.000000     -0.000197
 -----------------------------------------------------------------------------------
    total drift:                                0.000000     -0.000000      0.000000
```

The levels, in eV, are:

```
on the mesh  k = -0.3333 0.3333 0.0000  highest filled 2.0145  lowest empty 7.1662
on the mesh  k = 0.0000 0.0000 0.0000  highest filled 1.9761  lowest empty 6.2836
at an edge   k = 0.5000 0.0000 0.5000  highest filled 2.0407  lowest empty 7.1231
at an edge   k = 0.0000 0.0000 0.0000  highest filled 1.9762  lowest empty 6.2837
```

The gap is 6.2836 − 2.0407 = 4.2429 eV.

At a target of 5.00 GPa the points were:

```
point 1
DAV:  10    -0.306046231330E+03   -0.14390E-06   -0.10121E-06  1296   0.138E-02
   1 F= -.30604623E+03 E0= -.30604623E+03  d E =-.270024E-16
  in kB      43.80671    43.80671    44.24854    -0.00000    -0.00000     0.00000
  largest force 24.3 meV/Å
point 2
DAV:   9    -0.306030570106E+03    0.60178E-06   -0.59717E-07  1008   0.105E-02
   1 F= -.30603057E+03 E0= -.30603057E+03  d E =-.390574E-21
  in kB      47.79781    47.79781    47.81785    -0.00000    -0.00000     0.00000
  largest force 5.1 meV/Å
```

The last point's cell, positions and forces are:

```
  volume of cell :      286.28
      direct lattice vectors                 reciprocal lattice vectors
     4.151229628  2.396713543  4.795608252     0.120446240  0.069539669  0.069508041
    -4.151229628  2.396713543  4.795608252    -0.120446240  0.069539669  0.069508041
     0.000000000 -4.793427086  4.795608252    -0.000000000 -0.139079338  0.069508041

 POSITION                                       TOTAL-FORCE (eV/Angst)
 -----------------------------------------------------------------------------------
      0.00000     -2.96808      6.20606        -0.000000      0.000010      0.004010
     -2.57043      1.48404      6.20606         0.000009     -0.000005      0.004010
      2.57043      1.48404      6.20606        -0.000009     -0.000005      0.004010
      0.00000     -1.77712      3.41964         0.000000     -0.003381     -0.003786
     -1.53903      0.88856      3.41964        -0.002928      0.001690     -0.003786
      1.53903      0.88856      3.41964         0.002928      0.001690     -0.003786
      0.00000     -1.76614      8.26488        -0.000000     -0.000797     -0.004371
     -1.52952      0.88307      8.26488        -0.000690      0.000398     -0.004371
      1.52952      0.88307      8.26488         0.000690      0.000398     -0.004371
     -0.00000      1.77712     10.96718         0.000000      0.003381      0.003786
      1.53903     -0.88856     10.96718         0.002928     -0.001690      0.003786
     -1.53903     -0.88856     10.96718        -0.002928     -0.001690      0.003786
      2.57043     -1.48404      8.18077        -0.000009      0.000005     -0.004010
     -2.57043     -1.48404      8.18077         0.000009      0.000005     -0.004010
     -0.00000      2.96808      8.18077        -0.000000     -0.000010     -0.004010
      1.52952     -0.88307      6.12195         0.000690     -0.000398      0.004371
     -1.52952     -0.88307      6.12195        -0.000690     -0.000398      0.004371
      0.00000      1.76614      6.12195        -0.000000      0.000797      0.004371
      1.37972     -2.38974      7.19341         0.000323     -0.000560      0.000000
     -2.75943     -0.00000      7.19341        -0.000647      0.000000      0.000000
      1.37972      2.38974      7.19341         0.000323      0.000560     -0.000000
      2.75943     -0.00000      7.19341         0.000647     -0.000000      0.000000
     -1.37972     -2.38974      7.19341        -0.000323     -0.000560      0.000000
     -1.37972      2.38974      7.19341        -0.000323      0.000560     -0.000000
     -0.00000     -0.00000      4.76883        -0.000000     -0.000000     -0.000026
      0.00000     -0.00000      9.61799        -0.000000     -0.000000      0.000026
 -----------------------------------------------------------------------------------
    total drift:                                0.000000      0.000000     -0.000000
```

The levels, in eV, are:

```
on the mesh  k = -0.3333 0.3333 0.0000  highest filled 2.2062  lowest empty 7.4395
on the mesh  k = 0.0000 0.0000 0.0000  highest filled 2.1769  lowest empty 6.6029
at an edge   k = 0.5000 0.0000 0.5000  highest filled 2.2362  lowest empty 7.3800
at an edge   k = 0.0000 0.0000 0.0000  highest filled 2.1770  lowest empty 6.6029
```

The gap is 6.6029 − 2.2362 = 4.3667 eV.

At a target of 7.00 GPa the points were:

```
point 1
DAV:   8    -0.305926862727E+03   -0.94598E-06   -0.29876E-06  1440   0.183E-02
   1 F= -.30592686E+03 E0= -.30592686E+03  d E =-.487373E-30
  in kB      61.93018    61.93018    62.45344    -0.00000    -0.00000     0.00000
  largest force 34.3 meV/Å
point 2
DAV:  10    -0.305896173093E+03   -0.64571E-06   -0.55245E-07  1064   0.103E-02
   1 F= -.30589617E+03 E0= -.30589617E+03  d E =-.579171E-34
  in kB      68.00369    68.00369    68.06571     0.00000    -0.00000     0.00000
  largest force 4.1 meV/Å
```

The last point's cell, positions and forces are:

```
  volume of cell :      282.73
      direct lattice vectors                 reciprocal lattice vectors
     4.141221691  2.390935458  4.759140761     0.120737318  0.069707723  0.070040654
    -4.141221691  2.390935458  4.759140761    -0.120737318  0.069707723  0.070040654
    -0.000000000 -4.781870916  4.759140761    -0.000000000 -0.139415446  0.070040654

 POSITION                                       TOTAL-FORCE (eV/Angst)
 -----------------------------------------------------------------------------------
      0.00000     -2.96491      6.15110         0.000000     -0.000976      0.001859
     -2.56769      1.48246      6.15110        -0.000845      0.000488      0.001859
      2.56769      1.48246      6.15110         0.000845      0.000488      0.001859
     -0.00000     -1.77472      3.40064        -0.000000     -0.003036     -0.002806
     -1.53695      0.88736      3.40064        -0.002629      0.001518     -0.002806
      1.53695      0.88736      3.40064         0.002629      0.001518     -0.002806
     -0.00000     -1.76378      8.20638         0.000000     -0.001934     -0.001988
     -1.52748      0.88189      8.20638        -0.001675      0.000967     -0.001988
      1.52748      0.88189      8.20638         0.001675      0.000967     -0.001988
      0.00000      1.77472     10.87679         0.000000      0.003036      0.002806
      1.53695     -0.88736     10.87679         0.002629     -0.001518      0.002806
     -1.53695     -0.88736     10.87679        -0.002629     -0.001518      0.002806
      2.56769     -1.48246      8.12633         0.000845     -0.000488     -0.001859
     -2.56769     -1.48246      8.12633        -0.000845     -0.000488     -0.001859
      0.00000      2.96491      8.12633         0.000000      0.000976     -0.001859
      1.52748     -0.88189      6.07104         0.001675     -0.000967      0.001988
     -1.52748     -0.88189      6.07104        -0.001675     -0.000967      0.001988
     -0.00000      1.76378      6.07104        -0.000000      0.001934      0.001988
      1.37697     -2.38498      7.13871         0.000361     -0.000625     -0.000000
     -2.75394     -0.00000      7.13871        -0.000721     -0.000000     -0.000000
      1.37697      2.38498      7.13871         0.000361      0.000625     -0.000000
      2.75394     -0.00000      7.13871         0.000721     -0.000000     -0.000000
     -1.37697     -2.38498      7.13871        -0.000361     -0.000625     -0.000000
     -1.37697      2.38498      7.13871        -0.000361      0.000625     -0.000000
     -0.00000     -0.00000      4.73231         0.000000      0.000000     -0.000591
     -0.00000     -0.00000      9.54511         0.000000     -0.000000      0.000591
 -----------------------------------------------------------------------------------
    total drift:                                0.000000      0.000000     -0.000000
```

The levels, in eV, are:

```
on the mesh  k = -0.3333 0.3333 0.0000  highest filled 2.3308  lowest empty 7.6155
on the mesh  k = 0.0000 0.0000 0.0000  highest filled 2.3076  lowest empty 6.8096
at an edge   k = 0.5000 0.0000 0.5000  highest filled 2.3627  lowest empty 7.5460
at an edge   k = 0.0000 0.0000 0.0000  highest filled 2.3076  lowest empty 6.8097
```

The gap is 6.8096 − 2.3627 = 4.4469 eV.

At a target of 15.00 GPa the points were:

```
point 1
DAV:  10    -0.305178593112E+03    0.61708E-06   -0.12008E-06  1272   0.148E-02
   1 F= -.30517859E+03 E0= -.30517859E+03  d E =-.133848E-32
  in kB     136.10285   136.10285   136.87134    -0.00000    -0.00000    -0.00000
  largest force 68.0 meV/Å
point 2
DAV:  10    -0.305072424868E+03   -0.91888E-06   -0.98217E-07  1120   0.136E-02
   1 F= -.30507242E+03 E0= -.30507242E+03  d E =-.172580E-40
  in kB     147.78263   147.78263   147.30182    -0.00000     0.00000     0.00000
  largest force 9.8 meV/Å
```

The last point's cell, positions and forces are:

```
  volume of cell :      270.61
      direct lattice vectors                 reciprocal lattice vectors
     4.106642386  2.370971071  4.632111081     0.121753967  0.070294685  0.071961430
    -4.106642386  2.370971071  4.632111081    -0.121753967  0.070294685  0.071961430
     0.000000000 -4.741942191  4.632111055     0.000000000 -0.140589371  0.071961429

 POSITION                                       TOTAL-FORCE (eV/Angst)
 -----------------------------------------------------------------------------------
      0.00000     -2.95572      5.96150        -0.000000     -0.004916      0.004610
     -2.55973      1.47786      5.96150        -0.004258      0.002458      0.004610
      2.55973      1.47786      5.96150         0.004258      0.002458      0.004610
     -0.00000     -1.76937      3.33596        -0.000000     -0.006740     -0.007109
     -1.53232      0.88468      3.33596        -0.005837      0.003370     -0.007109
      1.53232      0.88468      3.33596         0.005837      0.003370     -0.007109
      0.00000     -1.75579      8.00297        -0.000000     -0.006376     -0.007397
     -1.52055      0.87789      8.00297        -0.005522      0.003188     -0.007397
      1.52055      0.87789      8.00297         0.005522      0.003188     -0.007397
     -0.00000      1.76937     10.56038        -0.000000      0.006740      0.007109
      1.53232     -0.88468     10.56038         0.005837     -0.003370      0.007109
     -1.53232     -0.88468     10.56038        -0.005837     -0.003370      0.007109
      2.55973     -1.47786      7.93483         0.004258     -0.002458     -0.004610
     -2.55973     -1.47786      7.93483        -0.004258     -0.002458     -0.004610
     -0.00000      2.95572      7.93483        -0.000000      0.004916     -0.004610
      1.52055     -0.87789      5.89337         0.005522     -0.003188      0.007397
     -1.52055     -0.87789      5.89337        -0.005522     -0.003188      0.007397
     -0.00000      1.75579      5.89337        -0.000000      0.006376      0.007397
      1.36746     -2.36851      6.94817        -0.000584      0.001012      0.000000
     -2.73492     -0.00000      6.94817         0.001168     -0.000000      0.000000
      1.36746      2.36851      6.94817        -0.000584     -0.001012     -0.000000
      2.73492     -0.00000      6.94817        -0.001168     -0.000000      0.000000
     -1.36746     -2.36851      6.94817         0.000584      0.001012      0.000000
     -1.36746      2.36851      6.94817         0.000584     -0.001012     -0.000000
      0.00000     -0.00000      4.60399        -0.000000      0.000000     -0.002008
      0.00000     -0.00000      9.29235        -0.000000     -0.000000      0.002008
 -----------------------------------------------------------------------------------
    total drift:                               -0.000000      0.000000     -0.000000
```

The levels, in eV, are:

```
on the mesh  k = 0.0000 0.0000 0.0000  highest filled 2.7920  lowest empty 7.5569
at an edge   k = 0.5000 0.0000 0.5000  highest filled 2.8264  lowest empty 8.1458
at an edge   k = 0.0000 0.0000 0.0000  highest filled 2.7920  lowest empty 7.5569
```

The gap is 7.5569 − 2.8264 = 4.7305 eV.

Together, the points are:

| pressure (GPa) | volume (Å³/atom) | energy (meV/atom) | a, b, c (Å) | space group | gap (eV) | As–O (Å) | Er–O (Å) |
| --- | --- | --- | --- | --- | --- | --- | --- |
| -1.981 | 11.563 | 1.02 | 8.3817, 8.3817, 14.8237 | R-3m | 4.061 | 1.8419 | 2.2758 |
| 0.000 | 11.391 | 0.00 | 8.3570, 8.3570, 14.6905 | R-3m | 4.154 | 1.8374 | 2.2609 |
| 2.005 | 11.230 | 1.06 | 8.3340, 8.3340, 14.5624 | R-3m | 4.243 | 1.8332 | 2.2469 |
| 4.986 | 11.011 | 5.87 | 8.3025, 8.3025, 14.3868 | R-3m | 4.367 | 1.8273 | 2.2281 |
| 7.011 | 10.874 | 11.04 | 8.2824, 8.2824, 14.2774 | R-3m | 4.447 | 1.8234 | 2.2165 |
| 14.982 | 10.408 | 42.72 | 8.2133, 8.2133, 13.8963 | R-3m | 4.731 | 1.8101 | 2.1776 |

By 14.98 GPa the crystal's lengths have changed by -2.96% on average, and its mean bond lengths by -1.49% for As–O and -3.68% for Er–O. The columns of bonds follow the same pairs of atoms at every pressure, those that at rest are within 1.2 times an atom's nearest distance and under 1 Å longer than the sum of the covalent radii, or else under 1.1 times that sum, counting only a cation's distances to anions.

The Birch–Murnaghan equation of third order is P = (3K/2)(x⁷ − x⁵)[1 + (3/4)(K′ − 4)(x² − 1)], with x = (V₀/V)^(1/3). With V₀ held at 11.391 Å³/atom, a fit to 6 points gives K = 136.5 ± 0.1 GPa and K′ = 4.32 ± 0.02, where the error bars are the standard errors of the fit. It returns the pressures -1.976 0.000 2.006 4.991 7.009 14.982 GPa, and misses none by more than 0.006. The same equation fitted to the energies, with V₀ free, gives V₀ = 11.396 Å³/atom, K = 136.7 GPa and K′ = 4.21. A single crystal under pressure has the same stress everywhere, so K should equal Reuss's bound from the elastic tensor, which is 137.0 GPa.

The parabola through the three points nearest to zero pressure gives the gap a slope of +45.7 ± 0.6 meV/GPa. Against the logarithm of the volume the slope, which is the gap's deformation potential, is -6.23 ± 0.01 eV. The error bar is the largest change as further points join the fit.

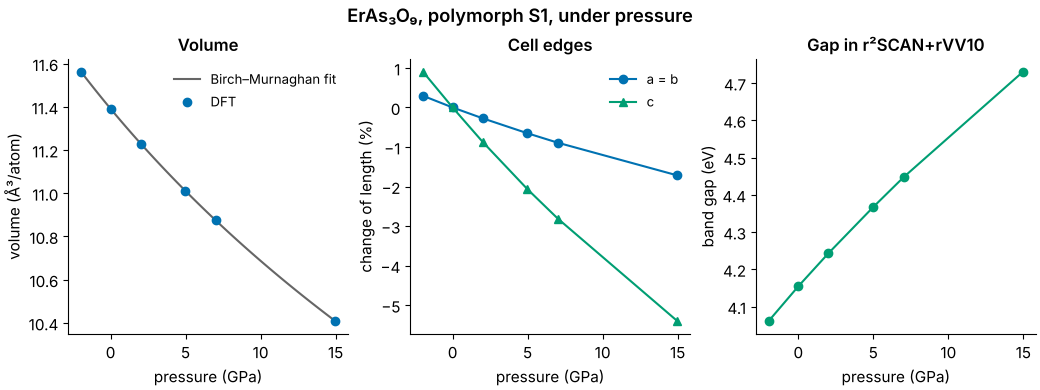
The volume of polymorph S1 against pressure (left), and the change in its cell's edges (middle) and its gap in DFT (right). That is the conventional R-3m cell of these runs, whose a, b and c at rest are 8.36, 8.36 and 14.69 Å. At 14.98 GPa the volume is 8.6% smaller than at rest.

### As a strained film

The (0 1 −1) planes are the lattice's most widely spaced, with the normal (0.00, 0.90, -0.44), and are the one orientation tried for a film. That plane is stretched or squeezed equally in all directions, as a substrate would hold it, with a positive misfit for a stretch, while the atoms, the thickness and the tilt of the cell's third axis relax. The cell is bulk crystal, with no surface or interface.

At a misfit of -3.0% the points were:

```
point 1
DAV:  11    -0.305813159068E+03   -0.68366E-06   -0.11273E-05  2952   0.500E-02
   1 F= -.30581316E+03 E0= -.30581316E+03  d E =-.168447E-14
  in kB      74.18629     3.10908    35.08870    -0.00000    18.15232     0.00000
  largest force 82.0 meV/Å
point 2
DAV:   9    -0.305817118710E+03    0.46304E-07   -0.54234E-06  2584   0.266E-02
   1 F= -.30581712E+03 E0= -.30581712E+03  d E =-.103680E-24
  in kB      79.96242     7.94400    39.26433    -0.00000    20.56737     0.00000
  largest force 10.7 meV/Å
point 3
DAV:   7    -0.305817147236E+03   -0.92185E-06   -0.23882E-06  2248   0.345E-02
   1 F= -.30581715E+03 E0= -.30581715E+03  d E =-.156521E-13
  in kB      80.61021     8.28286    39.90514    -0.00000    20.57741     0.00000
  largest force 6.9 meV/Å
```

The last point's cell, positions and forces are:

```
  volume of cell :      287.28
      direct lattice vectors                 reciprocal lattice vectors
     4.053124700  2.328841949  4.755428119     0.123361613  0.069704254  0.071007237
    -4.053124700  2.328841949  4.755428119    -0.123361613  0.069704254  0.071007237
    -0.000000000 -5.032952036  4.940597338    -0.000000000 -0.134183600  0.065712779

 POSITION                                       TOTAL-FORCE (eV/Angst)
 -----------------------------------------------------------------------------------
      0.00000     -3.24477      6.29839        -0.000000      0.004783     -0.001459
     -2.51443      1.29600      6.20594        -0.001903     -0.003133     -0.000678
      2.51443      1.29600      6.20594         0.001903     -0.003133     -0.000678
      0.00000     -1.89526      3.48557        -0.000000     -0.001593      0.001345
     -1.47730      0.86649      3.40181         0.000927     -0.002860     -0.000312
      1.47730      0.86649      3.40181        -0.000927     -0.002860     -0.000312
     -0.00000     -2.01282      8.33952         0.000000     -0.002864      0.006252
     -1.47090      0.73878      8.27934         0.001938      0.000370     -0.002585
      1.47090      0.73878      8.27934        -0.001938      0.000370     -0.002585
      0.00000      1.51999     10.96588        -0.000000      0.001593     -0.001345
      1.47730     -1.24176     11.04964        -0.000927      0.002860      0.000312
     -1.47730     -1.24176     11.04964         0.000927      0.002860      0.000312
      2.51443     -1.67127      8.24552         0.001903      0.003133      0.000678
     -2.51443     -1.67127      8.24552        -0.001903      0.003133      0.000678
     -0.00000      2.86950      8.15306        -0.000000     -0.004783      0.001459
      1.47090     -1.11405      6.17212        -0.001938     -0.000370      0.002585
     -1.47090     -1.11405      6.17212         0.001938     -0.000370      0.002585
     -0.00000      1.63756      6.11194        -0.000000      0.002864     -0.006252
      1.36477     -2.64277      7.27753         0.000897      0.000666      0.005213
     -2.66231     -0.18763      7.22573        -0.003423      0.000000     -0.000000
      1.36477      2.26750      7.17392         0.000897     -0.000666     -0.005213
      2.66231     -0.18763      7.22573         0.003423     -0.000000      0.000000
     -1.36477     -2.64277      7.27753        -0.000897      0.000666      0.005213
     -1.36477      2.26750      7.17392        -0.000897     -0.000666     -0.005213
     -0.00000     -0.11476      4.79205        -0.000000     -0.000263     -0.000216
      0.00000     -0.26051      9.65940        -0.000000      0.000263      0.000216
 -----------------------------------------------------------------------------------
    total drift:                                0.000002     -0.000000      0.000000
```

The levels, in eV, are:

```
on the mesh  k = -0.3333 0.0000 0.3333  highest filled 2.1792  lowest empty 7.3753
on the mesh  k = 0.0000 0.0000 0.0000  highest filled 2.1259  lowest empty 6.5383
at an edge   k = 0.5000 0.0000 0.5000  highest filled 2.1972  lowest empty 7.3056
at an edge   k = 0.0000 0.0000 0.0000  highest filled 2.1258  lowest empty 6.5385
```

The gap is 6.5383 − 2.1972 = 4.3411 eV.

At a misfit of -1.5% the points were:

```
point 1
DAV:   9    -0.306092727941E+03   -0.68891E-06   -0.70184E-06  2576   0.103E-01
   1 F= -.30609273E+03 E0= -.30609273E+03  d E =-.510314E-15
  in kB      34.72074     0.36567    15.15843     0.00000     8.38156     0.00000
  largest force 44.1 meV/Å
point 2
DAV:   9    -0.306093963096E+03    0.39511E-06   -0.47281E-06  2408   0.598E-02
   1 F= -.30609396E+03 E0= -.30609396E+03  d E =-.409942E-31
  in kB      37.54566     2.56653    17.62483     0.00000     9.68058     0.00000
  largest force 6.0 meV/Å
```

The last point's cell, positions and forces are:

```
  volume of cell :      291.82
      direct lattice vectors                 reciprocal lattice vectors
     4.115801900  2.369705095  4.826593005     0.121483009  0.069394828  0.069522067
    -4.115801900  2.369705095  4.826593005    -0.121483009  0.069394828  0.069522067
     0.000000000 -4.929193406  4.920172005     0.000000000 -0.136149952  0.066845337

 POSITION                                       TOTAL-FORCE (eV/Angst)
 -----------------------------------------------------------------------------------
      0.00000     -3.11354      6.33183        -0.000000     -0.000550      0.002949
     -2.54660      1.39100      6.28363         0.003288      0.001845      0.001797
      2.54660      1.39100      6.28363        -0.003288      0.001845      0.001797
     -0.00000     -1.83931      3.47985        -0.000000     -0.001062     -0.003206
     -1.51273      0.87899      3.43803        -0.000559      0.002212     -0.001045
      1.51273      0.87899      3.43803         0.000559      0.002212     -0.001045
     -0.00000     -1.89260      8.38490        -0.000000      0.000641     -0.004457
     -1.50270      0.81148      8.35406        -0.003841     -0.000724     -0.000067
      1.50270      0.81148      8.35406         0.003841     -0.000724     -0.000067
      0.00000      1.64952     11.09351        -0.000000      0.001062      0.003206
      1.51273     -1.06877     11.13532         0.000559     -0.002212      0.001045
     -1.51273     -1.06877     11.13532        -0.000559     -0.002212      0.001045
      2.54660     -1.58078      8.28972        -0.003288     -0.001845     -0.001797
     -2.54660     -1.58078      8.28972         0.003288     -0.001845     -0.001797
      0.00000      2.92376      8.24153        -0.000000      0.000550     -0.002949
      1.50270     -1.00127      6.21930         0.003841      0.000724      0.000067
     -1.50270     -1.00127      6.21930        -0.003841      0.000724      0.000067
     -0.00000      1.70282      6.18846        -0.000000     -0.000641      0.004457
      1.37564     -2.52360      7.31292         0.002803     -0.002558     -0.002715
     -2.71817     -0.09489      7.28668         0.005980      0.000000      0.000000
      1.37564      2.33382      7.26044         0.002803      0.002558      0.002715
      2.71817     -0.09489      7.28668        -0.005980     -0.000000     -0.000000
     -1.37564     -2.52360      7.31292        -0.002803     -0.002558     -0.002715
     -1.37564      2.33382      7.26044        -0.002803      0.002558      0.002715
      0.00000     -0.05745      4.83158        -0.000000     -0.000211     -0.000198
     -0.00000     -0.13233      9.74178        -0.000000      0.000211      0.000198
 -----------------------------------------------------------------------------------
    total drift:                                0.000000      0.000000     -0.000000
```

The levels, in eV, are:

```
on the mesh  k = -0.3333 0.0000 0.3333  highest filled 2.0220  lowest empty 7.1669
on the mesh  k = 0.0000 0.0000 0.0000  highest filled 1.9769  lowest empty 6.2961
at an edge   k = 0.5000 0.0000 0.5000  highest filled 2.0440  lowest empty 7.1160
at an edge   k = 0.0000 0.0000 0.0000  highest filled 1.9769  lowest empty 6.2961
```

The gap is 6.2961 − 2.0440 = 4.2521 eV.

At a misfit of +1.5% the points were:

```
point 1
DAV:  10    -0.306101070573E+03    0.13095E-06   -0.36217E-06  2360   0.218E-02
   1 F= -.30610107E+03 E0= -.30610107E+03  d E =-.319226E-24
  in kB     -35.11088    -3.49051   -16.03032     0.00000    -7.08651     0.00000
  largest force 47.5 meV/Å
point 2
DAV:  10    -0.306102735088E+03   -0.92418E-06   -0.67421E-06  2408   0.261E-02
   1 F= -.30610274E+03 E0= -.30610274E+03  d E =-.194023E-31
  in kB     -38.20691    -6.23547   -19.10028     0.00000    -8.52729     0.00000
  largest force 6.8 meV/Å
```

The last point's cell, positions and forces are:

```
  volume of cell :      300.30
      direct lattice vectors                 reciprocal lattice vectors
     4.241156300  2.457904271  4.965696437     0.117892378  0.068766561  0.066652962
    -4.241156300  2.457904271  4.965696437    -0.117892378  0.068766561  0.066652962
    -0.000000000 -4.719429764  4.869085236    -0.000000000 -0.140262020  0.069426439

 POSITION                                       TOTAL-FORCE (eV/Angst)
 -----------------------------------------------------------------------------------
      0.00000     -2.83366      6.37871         0.000000      0.004787      0.000188
     -2.60987      1.58990      6.43328        -0.003762     -0.001955      0.001766
      2.60987      1.58990      6.43328         0.003762     -0.001955      0.001766
      0.00000     -1.73168      3.46356         0.000000     -0.001497     -0.000084
     -1.57564      0.90695      3.50483        -0.001011     -0.002032     -0.001797
      1.57564      0.90695      3.50483         0.001011     -0.002032     -0.001797
      0.00000     -1.65372      8.46415         0.000000     -0.003452      0.002455
     -1.56776      0.96431      8.49652         0.002112      0.002139     -0.001627
      1.56776      0.96431      8.49652        -0.002112      0.002139     -0.001627
      0.00000      1.92806     11.33692         0.000000      0.001497      0.000084
      1.57564     -0.71057     11.29565         0.001011      0.002032      0.001797
     -1.57564     -0.71057     11.29565        -0.001011      0.002032      0.001797
      2.60987     -1.39352      8.36720         0.003762      0.001955     -0.001766
     -2.60987     -1.39352      8.36720        -0.003762      0.001955     -0.001766
     -0.00000      3.03004      8.42177         0.000000     -0.004787     -0.000188
      1.56776     -0.76794      6.30395        -0.002112     -0.002139      0.001627
     -1.56776     -0.76794      6.30395         0.002112     -0.002139      0.001627
     -0.00000      1.85010      6.33633         0.000000      0.003452     -0.002455
      1.39927     -2.27894      7.37228        -0.002293      0.001413      0.002358
     -2.83162      0.09819      7.40024        -0.006805      0.000000     -0.000000
      1.39927      2.47532      7.42820        -0.002293     -0.001413     -0.002358
      2.83162      0.09819      7.40024         0.006805     -0.000000     -0.000000
     -1.39927     -2.27894      7.37228         0.002293      0.001413      0.002358
     -1.39927      2.47532      7.42820         0.002293     -0.001413     -0.002358
     -0.00000      0.05871      4.90837         0.000000     -0.001333     -0.000088
      0.00000      0.13767      9.89211         0.000000      0.001333      0.000088
 -----------------------------------------------------------------------------------
    total drift:                               -0.000000      0.000000     -0.000000
```

The levels, in eV, are:

```
on the mesh  k = -0.3333 0.3333 0.0000  highest filled 1.7580  lowest empty 6.7493
on the mesh  k = 0.0000 0.0000 0.0000  highest filled 1.7044  lowest empty 5.8240
at an edge   k = 0.5000 0.0000 0.5000  highest filled 1.7754  lowest empty 6.7776
at an edge   k = 0.0000 0.0000 0.0000  highest filled 1.7044  lowest empty 5.8241
```

The gap is 5.8240 − 1.7754 = 4.0486 eV.

At a misfit of +3.0% the points were:

```
point 1
DAV:   9    -0.305867744729E+03    0.22087E-06   -0.41231E-06  2568   0.216E-02
   1 F= -.30586774E+03 E0= -.30586774E+03  d E =-.736277E-17
  in kB     -65.95956    -4.85704   -27.88697    -0.00000   -11.75203     0.00000
  largest force 91.5 meV/Å
point 2
DAV:  10    -0.305872908996E+03   -0.83298E-06   -0.12379E-06  2064   0.306E-02
   1 F= -.30587291E+03 E0= -.30587291E+03  d E =-.605487E-19
  in kB     -70.77894    -9.65491   -32.65868    -0.00000   -15.39207     0.00000
  largest force 15.6 meV/Å
point 3
DAV:   7    -0.305873009899E+03    0.52667E-06   -0.87058E-07  1808   0.385E-02
   1 F= -.30587301E+03 E0= -.30587301E+03  d E =-.785174E-14
  in kB     -70.85511    -9.47429   -32.76007    -0.00000   -15.23725     0.00000
  largest force 6.8 meV/Å
```

The last point's cell, positions and forces are:

```
  volume of cell :      304.05
      direct lattice vectors                 reciprocal lattice vectors
     4.303833500  2.507452907  5.032555757     0.116175498  0.068427642  0.065259269
    -4.303833500  2.507452907  5.032555757    -0.116175498  0.068427642  0.065259269
    -0.000000000 -4.610297710  4.834130176     0.000000000 -0.142472756  0.070986541

 POSITION                                       TOTAL-FORCE (eV/Angst)
 -----------------------------------------------------------------------------------
     -0.00000     -2.67314      6.38477         0.000000     -0.006082      0.003072
     -2.64301      1.69758      6.50207         0.002479      0.000515     -0.000202
      2.64301      1.69758      6.50207        -0.002479      0.000515     -0.000202
     -0.00000     -1.67971      3.45109         0.000000      0.001646     -0.002237
     -1.60108      0.92210      3.53306        -0.003365      0.001475      0.001762
      1.60108      0.92210      3.53306         0.003365      0.001475      0.001762
     -0.00000     -1.53256      8.49580         0.000000      0.004348     -0.003900
     -1.60143      1.04773      8.55974        -0.001027      0.000717      0.001957
      1.60143      1.04773      8.55974         0.001027      0.000717      0.001957
     -0.00000      2.08432     11.44815         0.000000     -0.001646      0.002237
      1.60108     -0.51749     11.36619         0.003365     -0.001475     -0.001762
     -1.60108     -0.51749     11.36619        -0.003365     -0.001475     -0.001762
      2.64301     -1.29297      8.39717        -0.002479     -0.000515      0.000202
     -2.64301     -1.29297      8.39717         0.002479     -0.000515      0.000202
     -0.00000      3.07775      8.51447         0.000000      0.006082     -0.003072
      1.60143     -0.64313      6.33950         0.001027     -0.000717     -0.001957
     -1.60143     -0.64313      6.33950        -0.001027     -0.000717     -0.001957
     -0.00000      1.93717      6.40344         0.000000     -0.004348      0.003900
      1.41161     -2.14868      7.39438        -0.001101     -0.000468     -0.002466
     -2.88947      0.20230      7.44962         0.001436      0.000000     -0.000000
      1.41161      2.55329      7.50486        -0.001101      0.000468      0.002466
      2.88947      0.20230      7.44962        -0.001436     -0.000000     -0.000000
     -1.41161     -2.14868      7.39438         0.001101     -0.000468     -0.002466
     -1.41161      2.55329      7.50486         0.001101      0.000468      0.002466
      0.00000      0.11307      4.94288         0.000000      0.000363      0.000045
     -0.00000      0.29154      9.95637         0.000000     -0.000363     -0.000045
 -----------------------------------------------------------------------------------
    total drift:                               -0.000000     -0.000000      0.000000
```

The levels, in eV, are:

```
on the mesh  k = -0.3333 0.3333 0.0000  highest filled 1.6554  lowest empty 6.5407
on the mesh  k = 0.0000 0.0000 0.0000  highest filled 1.5908  lowest empty 5.6032
at an edge   k = 0.5000 0.0000 0.5000  highest filled 1.6619  lowest empty 6.6313
at an edge   k = 0.0000 0.0000 0.0000  highest filled 1.5908  lowest empty 5.6032
```

The gap is 5.6032 − 1.6619 = 3.9413 eV.

The stress that the unstrained cell keeps does work on any strain, which would favour one sign. So the strain energy is the energy less V₀ σ₀:ε, where ε is the whole strain of the relaxed cell. Together, the points are:

| misfit (%) | energy (meV/atom) | strain energy (meV/atom) | from the elastic tensor (meV/atom) | mean tension in the plane (GPa) | strain along the normal (%) | space group | gap (eV) |
| --- | --- | --- | --- | --- | --- | --- | --- |
| -3.0 | 14.08 | 13.96 | 13.03 | -6.736 | 3.09 | C2/m | 4.341 |
| -1.5 | 3.43 | 3.37 | 3.26 | -3.195 | 1.55 | C2/m | 4.252 |
| 0.0 | 0.00 | 0.00 | 0.00 | 0.000 | 0.00 | R-3m | 4.154 |
| 1.5 | 3.09 | 3.15 | 3.26 | 2.886 | -1.58 | C2/m | 4.049 |
| 3.0 | 11.93 | 12.04 | 13.03 | 5.368 | -3.23 | C2/m | 3.941 |

The elastic tensor gives this plane a biaxial modulus M of 203.7 GPa, an energy of M e² per volume, and a strain along the normal of -1.04 e. The strain energies depart from that as the response stops being linear.

A strain can split a band edge or change which band it is, so the gap's slope is given for each side, from the unstrained point and the nearest other. For each 1% by which the misfit rises it is -65 ± 3 meV when squeezed and -70 ± 1 meV when stretched. The error bar is the change when the further point is used instead.

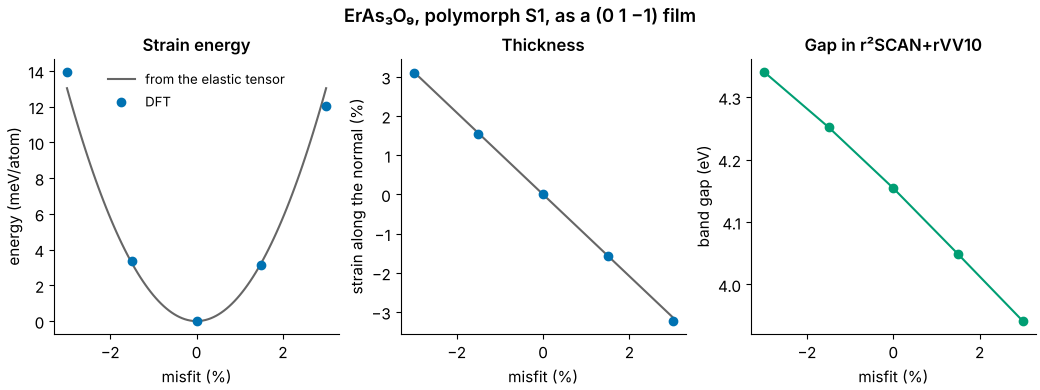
The strain energy of polymorph S1 when its (0 1 −1) plane is stretched or squeezed equally in all directions (left), and its strain along the normal (middle) and its gap in DFT (right). The grey lines are what the elastic tensor predicts.

### How far to trust it

The error bars are those of the fits, and leave out the functional's error and the effect of temperature. These runs follow this polymorph alone, in its own cell and symmetry, so they would miss most transitions. These gaps are those of r²SCAN+rVV10, which are usually too small, so their changes mean more than their sizes.

## Ideal strength of ErAs3O9, polymorph S1

The ideal strength is the highest stress that a perfect crystal bears before it gives way. A real one fails at its flaws far sooner, but the ideal strength sets the limit, and shows which bonds go first and whether shear or tension is the easier way to fail.

The settings and the unstrained structure are those of the elastic constants: VASP with plane waves up to 600 eV and r²SCAN+rVV10, in a cell of 26 atoms with a 3×3×3 k-mesh. There is no spin polarisation or spin–orbit coupling. The 4f electrons of Er are frozen in the core, as in the trivalent ion, so any moment of theirs, its coupling to strain and any change of valence are left out. A load is applied in steps, each to the last one's relaxed cell. One strain is imposed, and the other five and the atoms relax until those stresses match the unstrained cell's, to forces under 10 meV/Å, or 20 after eight points. A relaxation starts from a guess in the open learned potential PET-OMat, where that stays near the start. That guess could break a bond too soon, so where the stress falls by over 3% straight after its highest, the step is done again without it. A load ends once its stress has fallen by about 2% from its highest, or after twelve steps, or at a step that doesn't settle. So only the first peak is found, which may be a slip or a change of structure rather than a fracture. The first pull is across the most widely spaced planes. The shear slides the most widely spaced planes along their shortest repeat, in one sense only. The cell keeps whatever symmetry the load leaves it, so a weaker way of failing that breaks that symmetry, or needs a larger cell, would be missed. The numbers of k-points and of points in the Fourier grids stay as they were, so along a stretch the k-mesh gets finer and the grids coarser.

For each point the listings have VASP's last cycle, its energy in eV and its stress, and then the largest force. The stress is in kbar, in the order xx, yy, zz, xy, yz, zx, and is positive in compression. In the tables it is multiplied by −0.1 and resolved on the load. It is the true stress, and the strain is the engineering one. Normal stresses first have the finite basis's offset taken off, which is 0.252 GPa, with tension positive, times the unstrained volume over the cell's own. The unstrained cell keeps a stress of -0.052 -0.052 -0.061 0.000 0.000 0.000 GPa, with tension positive and in the order xx, yy, zz, yz, xz, xy. Indices are the conventional cell's, and Cartesian directions refer to the frame that has x along a and z along c. The unstrained cell's last point was:

```
DAV:   5    -0.306183176578E+03   -0.12929E-07   -0.12289E-07  1008   0.512E-03
   1 F= -.30618318E+03 E0= -.30618318E+03  d E =-.359847E-12
  in kB      -1.99447    -1.99447    -1.90212     0.00000    -0.00000    -0.00000
```

Gaps are followed on the k-mesh alone, whose points are in the calculated cell's reciprocal vectors, so the true one may be smaller.

The levels, in eV, are:

```
on the mesh  k = -0.3333 0.3333 0.0000  highest filled 1.8799  lowest empty 6.9718
on the mesh  k = 0.0000 0.0000 0.0000  highest filled 1.8358  lowest empty 6.0576
```

The gap is 6.0576 − 1.8799 = 4.1777 eV.

### The pull across (0 1 −1)

In Cartesian axes the pull is along (0.00, 0.90, -0.44). Each step adds a strain of 3% to the last cell. At step 5 the stress fell when the relaxation started from the guess, so that run is set aside, and from that step on the listings are of runs without one.

Step 1:

```
point 1
DAV:  10    -0.306065493762E+03   -0.11086E-05   -0.10056E-05  2576   0.551E-02
   1 F= -.30606549E+03 E0= -.30606549E+03  d E =-.534852E-22
  in kB      -0.47154   -33.24570    -8.41998     0.00000    14.98457     0.00000
  largest force 57.3 meV/Å
point 2
DAV:  10    -0.306067191241E+03   -0.73723E-06   -0.66144E-06  2496   0.257E-02
   1 F= -.30606719E+03 E0= -.30606719E+03  d E =-.453489E-30
  in kB      -1.78233   -36.19552    -9.90034     0.00000    16.95464     0.00000
  largest force 8.2 meV/Å
```

The last point's cell, positions and forces are:

```
  volume of cell :      298.81
      direct lattice vectors                 reciprocal lattice vectors
     4.137582926  2.354925712  4.859808568     0.120843499  0.069320934  0.069293748
    -4.137582926  2.354925712  4.859808568    -0.120843499  0.069320934  0.069293748
    -0.000000000 -5.004324407  5.006287785     0.000000000 -0.134585339  0.065216247

 POSITION                                       TOTAL-FORCE (eV/Angst)
 -----------------------------------------------------------------------------------
     -0.00000     -3.18955      6.42461        -0.000000     -0.002496      0.004918
     -2.54838      1.33942      6.35333         0.005272      0.005777     -0.002611
      2.54838      1.33942      6.35333        -0.005272      0.005777     -0.002611
     -0.00000     -1.87266      3.51889         0.000000      0.001100     -0.003835
     -1.51614      0.87176      3.45577         0.000166      0.001991     -0.000202
      1.51614      0.87176      3.45577        -0.000166      0.001991     -0.000202
      0.00000     -1.96168      8.47443        -0.000000      0.001685     -0.004659
     -1.50632      0.76973      8.43199        -0.003946     -0.002919      0.001777
      1.50632      0.76973      8.43199         0.003946     -0.002919      0.001777
      0.00000      1.57819     11.20702        -0.000000     -0.001100      0.003835
      1.51614     -1.16624     11.27014        -0.000166     -0.001991      0.000202
     -1.51614     -1.16624     11.27014         0.000166     -0.001991      0.000202
      2.54838     -1.63389      8.37258        -0.005272     -0.005777      0.002611
     -2.54838     -1.63389      8.37258         0.005272     -0.005777      0.002611
      0.00000      2.89507      8.30130         0.000000      0.002496     -0.004918
      1.50632     -1.06420      6.29392         0.003946      0.002919     -0.001777
     -1.50632     -1.06420      6.29392        -0.003946      0.002919     -0.001777
      0.00000      1.66721      6.25147        -0.000000     -0.001685      0.004659
      1.38230     -2.59723      7.40065         0.002676     -0.003943     -0.002400
     -2.72492     -0.14724      7.36295         0.007850     -0.000000      0.000000
      1.38230      2.30276      7.32525         0.002676      0.003943      0.002400
      2.72492     -0.14724      7.36295        -0.007850     -0.000000     -0.000000
     -1.38230     -2.59723      7.40065        -0.002676     -0.003943     -0.002400
     -1.38230      2.30276      7.32525        -0.002676      0.003943      0.002400
      0.00000     -0.09112      4.88348        -0.000000      0.001565     -0.000526
      0.00000     -0.20335      9.84242        -0.000000     -0.001565      0.000526
 -----------------------------------------------------------------------------------
    total drift:                                0.000000      0.000000     -0.000000
```

The levels, in eV, are:

```
on the mesh  k = -0.3333 0.0000 0.3333  highest filled 1.8050  lowest empty 6.8132
on the mesh  k = 0.0000 0.0000 0.0000  highest filled 1.7537  lowest empty 5.8765
```

The gap is 5.8765 − 1.8050 = 4.0715 eV.

Step 2:

```
point 1
DAV:   9    -0.305703289464E+03    0.48448E-06   -0.58004E-06  2488   0.808E-02
   1 F= -.30570329E+03 E0= -.30570329E+03  d E =-.363611E-16
  in kB      -0.49198   -71.37237   -16.13959    -0.00000    32.86336     0.00000
  largest force 52.3 meV/Å
point 2
DAV:   9    -0.305705317664E+03   -0.10293E-05   -0.16974E-06  2224   0.180E-02
   1 F= -.30570532E+03 E0= -.30570532E+03  d E =-.606347E-18
  in kB      -2.13099   -72.75000   -18.90320    -0.00000    34.79565     0.00000
  largest force 7.3 meV/Å
```

The last point's cell, positions and forces are:

```
  volume of cell :      301.92
      direct lattice vectors                 reciprocal lattice vectors
     4.099059928  2.299098243  4.828709163     0.121979188  0.069543952  0.070435309
    -4.099059928  2.299098243  4.828709163    -0.121979188  0.069543952  0.070435309
    -0.000000000 -5.187931778  5.122278645     0.000000000 -0.131116459  0.062428614

 POSITION                                       TOTAL-FORCE (eV/Angst)
 -----------------------------------------------------------------------------------
     -0.00000     -3.39588      6.49615         0.000000      0.001888      0.003347
     -2.51822      1.19094      6.35473         0.006048     -0.000419      0.000455
      2.51822      1.19094      6.35473        -0.006048     -0.000419      0.000455
     -0.00000     -1.96255      3.56727         0.000000      0.001870     -0.006134
     -1.48632      0.84812      3.44065        -0.000664     -0.003779     -0.002915
      1.48632      0.84812      3.44065         0.000664     -0.003779     -0.002915
     -0.00000     -2.15590      8.53286         0.000000      0.000024     -0.000821
     -1.48203      0.64949      8.44703        -0.000012     -0.001575     -0.000243
      1.48203      0.64949      8.44703         0.000012     -0.001575     -0.000243
     -0.00000      1.37281     11.21243        -0.000000     -0.001870      0.006134
      1.48632     -1.43785     11.33905         0.000664      0.003779      0.002915
     -1.48632     -1.43785     11.33905        -0.000664      0.003779      0.002915
      2.51822     -1.78068      8.42496        -0.006048      0.000419     -0.000455
     -2.51822     -1.78068      8.42496         0.006048      0.000419     -0.000455
      0.00000      2.80615      8.28355        -0.000000     -0.001888     -0.003347
      1.48203     -1.23922      6.33267         0.000012      0.001575      0.000243
     -1.48203     -1.23922      6.33267        -0.000012      0.001575      0.000243
     -0.00000      1.56617      6.24684        -0.000000     -0.000024      0.000821
      1.37952     -2.79298      7.46657         0.006767     -0.001624      0.002213
     -2.67751     -0.29487      7.38985         0.002661      0.000000      0.000000
      1.37952      2.20324      7.31313         0.006767      0.001624     -0.002213
      2.67751     -0.29487      7.38985        -0.002661     -0.000000      0.000000
     -1.37952     -2.79298      7.46657        -0.006767     -0.001624      0.002213
     -1.37952      2.20324      7.31313        -0.006767      0.001624     -0.002213
     -0.00000     -0.18626      4.90381        -0.000000      0.000322      0.001220
     -0.00000     -0.40348      9.87589         0.000000     -0.000322     -0.001220
 -----------------------------------------------------------------------------------
    total drift:                                0.000000     -0.000000      0.000000
```

The levels, in eV, are:

```
on the mesh  k = -0.3333 0.0000 0.3333  highest filled 1.7182  lowest empty 6.6353
on the mesh  k = 0.0000 0.0000 0.0000  highest filled 1.6480  lowest empty 5.6596
```

The gap is 5.6596 − 1.7182 = 3.9414 eV.

Step 3:

```
point 1
DAV:   9    -0.305088531483E+03   -0.11190E-05   -0.22176E-06  2384   0.411E-02
   1 F= -.30508853E+03 E0= -.30508853E+03  d E =-.158413E-11
  in kB      -0.38539  -105.55900   -26.06132     0.00000    50.38915    -0.00000
  largest force 61.9 meV/Å
point 2
DAV:   9    -0.305089943707E+03   -0.76434E-06   -0.23228E-06  2224   0.361E-02
   1 F= -.30508994E+03 E0= -.30508994E+03  d E =-.548719E-24
  in kB      -2.02462  -107.66568   -27.51158     0.00000    52.01005    -0.00000
  largest force 5.6 meV/Å
```

The last point's cell, positions and forces are:

```
  volume of cell :      305.44
      direct lattice vectors                 reciprocal lattice vectors
     4.062664850  2.244094569  4.802904880     0.123071929  0.069765484  0.071506654
    -4.062664850  2.244094569  4.802904880    -0.123071929  0.069765484  0.071506654
     0.000000000 -5.375942518  5.245039646    -0.000000000 -0.127769095  0.059698441

 POSITION                                       TOTAL-FORCE (eV/Angst)
 -----------------------------------------------------------------------------------
     -0.00000     -3.59795      6.57709         0.000000     -0.000672      0.002538
     -2.48626      1.03988      6.36199         0.003515      0.003552     -0.000244
      2.48626      1.03988      6.36199        -0.003515      0.003552     -0.000244
      0.00000     -2.05260      3.61643        -0.000000     -0.001968     -0.000930
     -1.45775      0.81811      3.42706        -0.000154     -0.001066     -0.001829
      1.45775      0.81811      3.42706         0.000154     -0.001066     -0.001829
      0.00000     -2.36110      8.60859         0.000000     -0.000911     -0.000339
     -1.45946      0.52538      8.46949        -0.001747     -0.003941      0.000151
      1.45946      0.52538      8.46949         0.001747     -0.003941      0.000151
      0.00000      1.16485     11.23442         0.000000      0.001968      0.000930
      1.45775     -1.70586     11.42379         0.000154      0.001066      0.001829
     -1.45775     -1.70586     11.42379        -0.000154      0.001066      0.001829
      2.48626     -1.92764      8.48886        -0.003515     -0.003552      0.000244
     -2.48626     -1.92764      8.48886         0.003515     -0.003552      0.000244
      0.00000      2.71020      8.27376        -0.000000      0.000672     -0.002538
      1.45946     -1.41314      6.38136         0.001747      0.003941     -0.000151
     -1.45946     -1.41314      6.38136        -0.001747      0.003941     -0.000151
      0.00000      1.47334      6.24226         0.000000      0.000911      0.000339
      1.37793     -2.99231      7.54620         0.003544     -0.000729     -0.001296
     -2.63152     -0.44388      7.42542         0.005623     -0.000000      0.000000
      1.37793      2.10456      7.30465         0.003544      0.000729      0.001296
      2.63152     -0.44388      7.42542        -0.005623     -0.000000     -0.000000
     -1.37793     -2.99231      7.54620        -0.003544     -0.000729     -0.001296
     -1.37793      2.10456      7.30465        -0.003544      0.000729      0.001296
      0.00000     -0.28787      4.93496         0.000000      0.000870      0.000022
     -0.00000     -0.59989      9.91589         0.000000     -0.000870     -0.000022
 -----------------------------------------------------------------------------------
    total drift:                                0.000000     -0.000000     -0.000000
```

The levels, in eV, are:

```
on the mesh  k = 0.3333 0.3333 0.0000  highest filled 1.6521  lowest empty 6.2635
on the mesh  k = 0.0000 0.0000 0.0000  highest filled 1.5195  lowest empty 5.4168
```

The gap is 5.4168 − 1.6521 = 3.7647 eV.

Step 4:

```
point 1
DAV:  10    -0.304229989500E+03   -0.29295E-06   -0.28844E-06  2416   0.166E-02
   1 F= -.30422999E+03 E0= -.30422999E+03  d E =-.116761E-33
  in kB      -0.22669  -136.64469   -32.68856     0.00000    65.50432     0.00000
  largest force 59.1 meV/Å
point 2
DAV:  10    -0.304232601111E+03    0.36416E-06   -0.11706E-06  2080   0.169E-02
   1 F= -.30423260E+03 E0= -.30423260E+03  d E =-.225087E-40
  in kB      -2.16103  -138.79358   -35.01881     0.00000    67.31881     0.00000
  largest force 11.9 meV/Å
point 3
DAV:   9    -0.304232729627E+03   -0.19631E-07   -0.24461E-06  1896   0.158E-02
   1 F= -.30423273E+03 E0= -.30423273E+03  d E =-.685578E-33
  in kB      -2.03586  -138.44263   -35.07111     0.00000    67.26105     0.00000
  largest force 5.5 meV/Å
```

The last point's cell, positions and forces are:

```
  volume of cell :      309.43
      direct lattice vectors                 reciprocal lattice vectors
     4.029265798  2.191598706  4.780850516     0.124092087  0.069947013  0.072519359
    -4.029265798  2.191598706  4.780850516    -0.124092087  0.069947013  0.072519359
     0.000000000 -5.569098971  5.371556567     0.000000000 -0.124509985  0.057076857

 POSITION                                       TOTAL-FORCE (eV/Angst)
 -----------------------------------------------------------------------------------
      0.00000     -3.79376      6.66567         0.000000     -0.004307     -0.000380
     -2.45311      0.89056      6.37360        -0.003067      0.001006      0.003476
      2.45311      0.89056      6.37360         0.003067      0.001006      0.003476
     -0.00000     -2.14522      3.66695         0.000000     -0.003624      0.002099
     -1.43214      0.78311      3.41448         0.000573      0.005160      0.000715
      1.43214      0.78311      3.41448        -0.000573      0.005160      0.000715
      0.00000     -2.57881      8.70256         0.000000      0.004001     -0.003808
     -1.43924      0.39475      8.49733         0.000618      0.000884      0.001238
      1.43924      0.39475      8.49733        -0.000618      0.000884      0.001238
     -0.00000      0.95932     11.26630         0.000000      0.003624     -0.002099
      1.43214     -1.96901     11.51878        -0.000573     -0.005160     -0.000715
     -1.43214     -1.96901     11.51878         0.000573     -0.005160     -0.000715
      2.45311     -2.07646      8.55965         0.003067     -0.001006     -0.003476
     -2.45311     -2.07646      8.55965        -0.003067     -0.001006     -0.003476
      0.00000      2.60786      8.26759         0.000000      0.004307      0.000380
      1.43924     -1.58065      6.43593        -0.000618     -0.000884     -0.001238
     -1.43924     -1.58065      6.43593         0.000618     -0.000884     -0.001238
      0.00000      1.39291      6.23070         0.000000     -0.004001      0.003808
      1.37738     -3.19751      7.64025         0.001173      0.000111      0.002346
     -2.58844     -0.59295      7.46663         0.001513      0.000000     -0.000000
      1.37738      2.01160      7.29301         0.001173     -0.000111     -0.002346
      2.58844     -0.59295      7.46663        -0.001513      0.000000      0.000000
     -1.37738     -3.19751      7.64025        -0.001173      0.000111      0.002346
     -1.37738      2.01160      7.29301        -0.001173     -0.000111     -0.002346
     -0.00000     -0.40148      4.98441         0.000000     -0.000805      0.000821
      0.00000     -0.78442      9.94885         0.000000      0.000805     -0.000821
 -----------------------------------------------------------------------------------
    total drift:                                0.000000     -0.000000     -0.000000
```

The levels, in eV, are:

```
on the mesh  k = 0.3333 0.3333 0.0000  highest filled 1.5932  lowest empty 6.0027
on the mesh  k = 0.0000 0.0000 0.0000  highest filled 1.4300  lowest empty 5.1485
```

The gap is 5.1485 − 1.5932 = 3.5553 eV.

Step 5:

```
point 1
DAV:   9    -0.303042366463E+03   -0.10490E-05   -0.12293E-06  2152   0.156E-02
   1 F= -.30304237E+03 E0= -.30304237E+03  d E =-.798515E-24
  in kB     -24.69317  -205.97973   -61.83957     0.00000    77.46661    -0.00000
  largest force 609.8 meV/Å
point 2
DAV:  11    -0.303196784943E+03    0.91542E-06   -0.12916E-06  2136   0.157E-02
   1 F= -.30319678E+03 E0= -.30319678E+03  d E =-.297354E-28
  in kB      -1.47767  -147.23063   -32.60986     0.00000    64.10721    -0.00000
  largest force 201.0 meV/Å
point 3
DAV:   9    -0.303204401609E+03   -0.10732E-05   -0.40282E-06  2560   0.214E-02
   1 F= -.30320440E+03 E0= -.30320440E+03  d E =-.928252E-24
  in kB      -0.78940  -141.66644   -35.98335     0.00000    73.54192    -0.00000
  largest force 110.6 meV/Å
point 4
DAV:  12    -0.303106562183E+03    0.12262E-06   -0.92862E-07  2072   0.116E-02
   1 F= -.30310656E+03 E0= -.30310656E+03  d E =-.725378E-22
  in kB       2.75385   -90.23584   -17.15765     0.00000    42.43398    -0.00000
  largest force 578.3 meV/Å
point 5
DAV:  12    -0.303213161999E+03    0.35897E-06   -0.10743E-06  2096   0.139E-02
   1 F= -.30321316E+03 E0= -.30321316E+03  d E =-.154046E-15
  in kB      -1.89083  -140.59054   -36.98436     0.00000    68.88240    -0.00000
  largest force 147.2 meV/Å
point 6
DAV:  11    -0.303218747777E+03   -0.45032E-06   -0.53459E-07  1928   0.105E-02
   1 F= -.30321875E+03 E0= -.30321875E+03  d E =-.671297E-11
  in kB      -3.34499  -133.27750   -35.27560     0.00000    63.52894    -0.00000
  largest force 43.8 meV/Å
point 7
DAV:  10    -0.303219887352E+03   -0.63363E-07   -0.85378E-07  1808   0.138E-02
   1 F= -.30321989E+03 E0= -.30321989E+03  d E =-.196319E-38
  in kB      -2.14230  -129.36472   -33.70580     0.00000    63.68969    -0.00000
  largest force 17.9 meV/Å
point 8
DAV:   8    -0.303219898634E+03    0.10220E-05   -0.13735E-06  2128   0.134E-02
   1 F= -.30321990E+03 E0= -.30321990E+03  d E =-.186079E-36
  in kB      -1.71321  -130.18466   -33.55084     0.00000    64.32443    -0.00000
  largest force 9.8 meV/Å
```

The last point's cell, positions and forces are:

```
  volume of cell :      316.92
      direct lattice vectors                 reciprocal lattice vectors
     3.999978477  2.150123993  4.813029888     0.125000673  0.069962801  0.072630196
    -3.999978477  2.150123993  4.813029888    -0.125000673  0.069962801  0.072630196
     0.000000000 -5.754515970  5.543177291    -0.000000000 -0.121494599  0.054275261

 POSITION                                       TOTAL-FORCE (eV/Angst)
 -----------------------------------------------------------------------------------
      0.00000     -3.92879      6.87599        -0.000000     -0.000167     -0.001153
     -2.46000      0.80534      6.49795        -0.001142      0.005042      0.000889
      2.46000      0.80534      6.49795         0.001142      0.005042      0.000889
      0.00000     -2.26402      3.75773         0.000000     -0.003269      0.001077
     -1.44385      0.78064      3.44509        -0.000531     -0.003350      0.006594
      1.44385      0.78064      3.44509         0.000531     -0.003350      0.006594
      0.00000     -2.77607      8.94565        -0.000000      0.003216     -0.002054
     -1.42810      0.20912      8.62774         0.003641     -0.003014      0.008585
      1.42810      0.20912      8.62774        -0.003641     -0.003014      0.008585
      0.00000      0.80976     11.41151        -0.000000      0.003269     -0.001077
      1.44385     -2.23491     11.72414         0.000531      0.003350     -0.006594
     -1.44385     -2.23491     11.72414        -0.000531      0.003350     -0.006594
      2.46000     -2.25960      8.67129         0.001142     -0.005042     -0.000889
     -2.46000     -2.25960      8.67129        -0.001142     -0.005042     -0.000889
      0.00000      2.47453      8.29325         0.000000      0.000167      0.001153
      1.42810     -1.66339      6.54150        -0.003641      0.003014     -0.008585
     -1.42810     -1.66339      6.54150         0.003641      0.003014     -0.008585
      0.00000      1.32180      6.22359         0.000000     -0.003216      0.002054
      1.37704     -3.43574      7.90589        -0.003412     -0.002182      0.001254
     -2.54595     -0.72713      7.58462        -0.004935      0.000000     -0.000000
      1.37704      1.98147      7.26335        -0.003412      0.002182     -0.001254
      2.54595     -0.72713      7.58462         0.004935     -0.000000      0.000000
     -1.37704     -3.43574      7.90589         0.003412     -0.002182      0.001254
     -1.37704      1.98147      7.26335         0.003412      0.002182     -0.001254
      0.00000     -0.61281      5.17002         0.000000     -0.001441      0.004071
      0.00000     -0.84146      9.99922        -0.000000      0.001441     -0.004071
 -----------------------------------------------------------------------------------
    total drift:                                0.000000     -0.000000     -0.000000
```

The levels, in eV, are:

```
on the mesh  k = 0.3333 0.3333 0.0000  highest filled 1.5340  lowest empty 5.6152
on the mesh  k = 0.0000 0.0000 0.0000  highest filled 1.2779  lowest empty 4.8201
```

The gap is 4.8201 − 1.5340 = 3.2861 eV.

The table follows the longest of each kind of bond that the unstrained crystal has, which are the contacts within 1.2 times an atom's nearest distance and under 1 Å longer than the sum of the covalent radii, or else under 1.1 times that sum, counting only a cation's distances to anions. Together, the steps are:

| strain (%) | stress (GPa) | energy (meV/atom) | volume (Å³/atom) | space group | gap on the mesh (eV) | longest As–O (Å) | longest Er–O (Å) |
| --- | --- | --- | --- | --- | --- | --- | --- |
| 0.00 | -0.054 | 0.00 | 11.391 | R-3m | 4.178 | 1.868 | 2.267 |
| 3.00 | 4.201 | 4.46 | 11.493 | C2/m | 4.072 | 1.895 | 2.294 |
| 6.09 | 8.735 | 18.38 | 11.612 | C2/m | 3.941 | 1.926 | 2.328 |
| 9.29 | 13.081 | 42.05 | 11.748 | C2/m | 3.765 | 1.964 | 2.371 |
| 12.58 | 16.917 | 75.02 | 11.901 | C2/m | 3.555 | 2.017 | 2.433 |
| 15.98 | 15.996 | 113.97 | 12.189 | C2/m | 3.286 | 2.237 | 2.646 |

In the relaxed steps the other five stresses stay within 0.080 GPa of the unstrained cell's. The first step's rise in stress over its strain is 141.8 GPa, where the elastic tensor, calculated separately, gives 138.4 for a very small one. The work of a step is the mean of stress times volume at its two ends, times its logarithmic strain, summed over the components. Up to step 4 that comes to 74.7 meV per atom, against a rise in energy of 75.0.

The highest stress is 16.92 GPa, at step 4, so the peak lies at a strain between 9.3 and 16.0%. If the curve bends downwards, no step rises by more than the one before it, so the peak is at most 2 × 16.917 − 13.081 = 20.75 GPa. The strength is then 16.92 to 20.75 GPa. At step 5 the bond that has stretched most in proportion, which need not be the longest, is As–O, from 1.87 Å at rest to 2.24.

### The pull along [0 0 1]

In Cartesian axes the pull is along (0.00, 0.00, 1.00). Each step adds a strain of 3% to the last cell. At step 6 the stress fell when the relaxation started from the guess, so that run is set aside, and from that step on the listings are of runs without one.

Step 1:

```
point 1
DAV:  10    -0.306058657164E+03   -0.14683E-06   -0.97050E-07  1272   0.128E-02
   1 F= -.30605866E+03 E0= -.30605866E+03  d E =-.964441E-12
  in kB       0.94192     0.94192   -46.96434     0.00000     0.00000     0.00000
  largest force 13.9 meV/Å
point 2
DAV:   9    -0.306059291269E+03   -0.61950E-06   -0.67143E-07  1032   0.112E-02
   1 F= -.30605929E+03 E0= -.30605929E+03  d E =-.590494E-37
  in kB      -2.12846    -2.12846   -47.77105     0.00000     0.00000     0.00000
  largest force 4.3 meV/Å
```

The last point's cell, positions and forces are:

```
  volume of cell :      302.44
      direct lattice vectors                 reciprocal lattice vectors
     4.160545206  2.402091860  5.043730183     0.120176557  0.069383967  0.066088654
    -4.160545206  2.402091860  5.043730183    -0.120176557  0.069383967  0.066088654
     0.000000000 -4.804183825  5.043730133     0.000000000 -0.138767936  0.066088652

 POSITION                                       TOTAL-FORCE (eV/Angst)
 -----------------------------------------------------------------------------------
     -0.00000     -2.97118      6.58175         0.000000     -0.001656      0.003934
     -2.57312      1.48559      6.58175        -0.001434      0.000828      0.003934
      2.57312      1.48559      6.58175         0.001434      0.000828      0.003934
     -0.00000     -1.77136      3.55638         0.000000     -0.002991      0.002159
     -1.53404      0.88568      3.55638        -0.002590      0.001496      0.002159
      1.53404      0.88568      3.55638         0.002590      0.001496      0.002159
     -0.00000     -1.75565      8.65963        -0.000000     -0.002134      0.000449
     -1.52044      0.87783      8.65963        -0.001848      0.001067      0.000449
      1.52044      0.87783      8.65963         0.001848      0.001067      0.000449
      0.00000      1.77136     11.57481         0.000000      0.002991     -0.002159
      1.53404     -0.88568     11.57481         0.002590     -0.001496     -0.002159
     -1.53404     -0.88568     11.57481        -0.002590     -0.001496     -0.002159
      2.57312     -1.48559      8.54944         0.001434     -0.000828     -0.003934
     -2.57312     -1.48559      8.54944        -0.001434     -0.000828     -0.003934
      0.00000      2.97118      8.54944        -0.000000      0.001656     -0.003934
      1.52044     -0.87783      6.47156         0.001848     -0.001067     -0.000449
     -1.52044     -0.87783      6.47156        -0.001848     -0.001067     -0.000449
      0.00000      1.75565      6.47156         0.000000      0.002134     -0.000449
      1.38090     -2.39179      7.56560         0.000113     -0.000195     -0.000000
     -2.76180     -0.00000      7.56560        -0.000226     -0.000000      0.000000
      1.38090      2.39179      7.56560         0.000113      0.000195      0.000000
      2.76180     -0.00000      7.56560         0.000226     -0.000000      0.000000
     -1.38090     -2.39179      7.56560        -0.000113     -0.000195     -0.000000
     -1.38090      2.39179      7.56560        -0.000113      0.000195      0.000000
     -0.00000     -0.00000      5.01989        -0.000000     -0.000000      0.000383
     -0.00000     -0.00000     10.11130        -0.000000      0.000000     -0.000383
 -----------------------------------------------------------------------------------
    total drift:                               -0.000000      0.000000     -0.000000
```

The levels, in eV, are:

```
on the mesh  k = -0.3333 0.3333 0.0000  highest filled 1.6831  lowest empty 6.8101
on the mesh  k = 0.0000 0.0000 0.0000  highest filled 1.6014  lowest empty 5.8958
```

The gap is 5.8958 − 1.6831 = 4.2127 eV.

Step 2:

```
point 1
DAV:   8    -0.305680013394E+03    0.10399E-05   -0.42580E-06  1520   0.202E-02
   1 F= -.30568001E+03 E0= -.30568001E+03  d E =-.593256E-35
  in kB       0.23113     0.23113   -92.51743    -0.00000     0.00000     0.00000
  largest force 32.6 meV/Å
point 2
DAV:  10    -0.305680656372E+03    0.52825E-06   -0.75087E-07  1032   0.117E-02
   1 F= -.30568066E+03 E0= -.30568066E+03  d E =-.119767E-34
  in kB      -1.77655    -1.77655   -90.84898     0.00000     0.00000     0.00000
  largest force 4.9 meV/Å
```

The last point's cell, positions and forces are:

```
  volume of cell :      309.12
      direct lattice vectors                 reciprocal lattice vectors
     4.144524777  2.392842426  5.195042099     0.120641093  0.069652167  0.064163742
    -4.144524777  2.392842426  5.195042099    -0.120641093  0.069652167  0.064163742
     0.000000000 -4.785685060  5.195042003     0.000000000 -0.139304336  0.064163739

 POSITION                                       TOTAL-FORCE (eV/Angst)
 -----------------------------------------------------------------------------------
     -0.00000     -2.96779      6.81180        -0.000000      0.002345      0.004264
     -2.57019      1.48390      6.81180         0.002031     -0.001173      0.004264
      2.57019      1.48390      6.81180        -0.002031     -0.001173      0.004264
     -0.00000     -1.76029      3.64302        -0.000000     -0.001205      0.002509
     -1.52445      0.88014      3.64302        -0.001043      0.000602      0.002509
      1.52445      0.88014      3.64302         0.001043      0.000602      0.002509
      0.00000     -1.73954      8.89857        -0.000000      0.000006      0.003989
     -1.50648      0.86977      8.89857         0.000005     -0.000003      0.003989
      1.50648      0.86977      8.89857        -0.000005     -0.000003      0.003989
     -0.00000      1.76028     11.94211        -0.000000      0.001205     -0.002509
      1.52445     -0.88014     11.94211         0.001043     -0.000602     -0.002509
     -1.52445     -0.88014     11.94211        -0.001043     -0.000602     -0.002509
      2.57019     -1.48390      8.77333        -0.002031      0.001173     -0.004264
     -2.57019     -1.48390      8.77333         0.002031      0.001173     -0.004264
     -0.00000      2.96779      8.77333        -0.000000     -0.002345     -0.004264
      1.50648     -0.86977      6.68656        -0.000005      0.000003     -0.003989
     -1.50648     -0.86977      6.68656         0.000005      0.000003     -0.003989
      0.00000      1.73954      6.68656        -0.000000     -0.000006     -0.003989
      1.37559     -2.38259      7.79256         0.000754     -0.001306     -0.000000
     -2.75118     -0.00000      7.79256        -0.001508     -0.000000     -0.000000
      1.37559      2.38259      7.79256         0.000754      0.001306      0.000000
      2.75118     -0.00000      7.79256         0.001508      0.000000     -0.000000
     -1.37559     -2.38259      7.79256        -0.000754     -0.001306     -0.000000
     -1.37559      2.38259      7.79256        -0.000754      0.001306      0.000000
      0.00000     -0.00000      5.17639        -0.000000     -0.000000      0.001482
     -0.00000     -0.00000     10.40873        -0.000000      0.000000     -0.001482
 -----------------------------------------------------------------------------------
    total drift:                                0.000000     -0.000000      0.000000
```

The levels, in eV, are:

```
on the mesh  k = 0.3333 0.3333 0.0000  highest filled 1.5199  lowest empty 6.5108
on the mesh  k = 0.0000 0.0000 0.0000  highest filled 1.4032  lowest empty 5.7094
```

The gap is 5.7094 − 1.5199 = 4.1895 eV.

Step 3:

```
point 1
DAV:  10    -0.305044157461E+03   -0.28496E-06   -0.85146E-07  1288   0.125E-02
   1 F= -.30504416E+03 E0= -.30504416E+03  d E =-.158459E-34
  in kB       0.02517     0.02517  -136.28639     0.00000     0.00000     0.00000
  largest force 85.1 meV/Å
point 2
DAV:  10    -0.305045872430E+03    0.30286E-06   -0.78228E-07  1032   0.113E-02
   1 F= -.30504587E+03 E0= -.30504587E+03  d E =-.310175E-33
  in kB      -2.12181    -2.12181  -133.05116    -0.00000     0.00000    -0.00000
  largest force 5.1 meV/Å
```

The last point's cell, positions and forces are:

```
  volume of cell :      316.40
      direct lattice vectors                 reciprocal lattice vectors
     4.131526395  2.385337768  5.350893382     0.121020648  0.069871302  0.062294895
    -4.131526395  2.385337768  5.350893382    -0.121020648  0.069871302  0.062294895
    -0.000000000 -4.770675861  5.350893237     0.000000000 -0.139742608  0.062294891

 POSITION                                       TOTAL-FORCE (eV/Angst)
 -----------------------------------------------------------------------------------
      0.00000     -2.96666      7.05020         0.000000      0.003671     -0.003588
     -2.56920      1.48333      7.05020         0.003179     -0.001836     -0.003588
      2.56920      1.48333      7.05020        -0.003179     -0.001836     -0.003588
     -0.00000     -1.75288      3.73258         0.000000      0.001439     -0.002217
     -1.51804      0.87644      3.73258         0.001246     -0.000720     -0.002217
      1.51804      0.87644      3.73258        -0.001246     -0.000720     -0.002217
     -0.00000     -1.72532      9.14461         0.000000     -0.000188      0.004901
     -1.49417      0.86266      9.14461        -0.000163      0.000094      0.004901
      1.49417      0.86266      9.14461         0.000163      0.000094      0.004901
     -0.00000      1.75288     12.32010         0.000000     -0.001439      0.002217
      1.51804     -0.87644     12.32010        -0.001246      0.000720      0.002217
     -1.51804     -0.87644     12.32010         0.001246      0.000720      0.002217
      2.56920     -1.48333      9.00248        -0.003179      0.001836      0.003588
     -2.56920     -1.48333      9.00248         0.003179      0.001836      0.003588
     -0.00000      2.96666      9.00248         0.000000     -0.003671      0.003588
      1.49417     -0.86266      6.90807         0.000163     -0.000094     -0.004901
     -1.49417     -0.86266      6.90807        -0.000163     -0.000094     -0.004901
     -0.00000      1.72532      6.90807         0.000000      0.000188     -0.004901
      1.37169     -2.37584      8.02634        -0.000085      0.000147      0.000000
     -2.74338     -0.00000      8.02634         0.000170      0.000000      0.000000
      1.37169      2.37584      8.02634        -0.000085     -0.000147     -0.000000
      2.74338     -0.00000      8.02634        -0.000170      0.000000      0.000000
     -1.37169     -2.37584      8.02634         0.000085      0.000147      0.000000
     -1.37169      2.37584      8.02634         0.000085     -0.000147     -0.000000
     -0.00000     -0.00000      5.34310         0.000000     -0.000000      0.002572
     -0.00000     -0.00000     10.70958         0.000000      0.000000     -0.002572
 -----------------------------------------------------------------------------------
    total drift:                               -0.000000      0.000000     -0.000000
```

The levels, in eV, are:

```
on the mesh  k = 0.3333 0.3333 0.0000  highest filled 1.3632  lowest empty 6.3066
on the mesh  k = 0.0000 0.0000 0.0000  highest filled 1.2545  lowest empty 5.4860
```

The gap is 5.4860 − 1.3632 = 4.1228 eV.

Step 4:

```
point 1
DAV:   8    -0.304158035567E+03   -0.63954E-06   -0.46461E-06  1632   0.244E-02
   1 F= -.30415804E+03 E0= -.30415804E+03  d E =-.175451E-17
  in kB       0.29797     0.29797  -171.81278     0.00000     0.00001     0.00000
  largest force 26.2 meV/Å
point 2
DAV:   9    -0.304158564777E+03   -0.61245E-06   -0.62816E-07  1048   0.112E-02
   1 F= -.30415856E+03 E0= -.30415856E+03  d E =-.541250E-19
  in kB      -1.84200    -1.84200  -170.33906     0.00000     0.00000     0.00000
  largest force 2.3 meV/Å
```

The last point's cell, positions and forces are:

```
  volume of cell :      324.34
      direct lattice vectors                 reciprocal lattice vectors
     4.121663566  2.379643408  5.511420203     0.121310241  0.070038498  0.060480482
    -4.121663566  2.379643408  5.511420203    -0.121310241  0.070038498  0.060480482
    -0.000000000 -4.759287299  5.511419995    -0.000000000 -0.140077002  0.060480476

 POSITION                                       TOTAL-FORCE (eV/Angst)
 -----------------------------------------------------------------------------------
     -0.00000     -2.96519      7.29530         0.000000      0.000997     -0.000411
     -2.56793      1.48259      7.29530         0.000864     -0.000499     -0.000411
      2.56793      1.48259      7.29530        -0.000864     -0.000499     -0.000411
      0.00000     -1.74882      3.82325         0.000000     -0.001138     -0.000469
     -1.51453      0.87441      3.82325        -0.000986      0.000569     -0.000469
      1.51453      0.87441      3.82325         0.000986      0.000569     -0.000469
     -0.00000     -1.71321      9.39745         0.000000      0.000087      0.002279
     -1.48368      0.85660      9.39745         0.000076     -0.000044      0.002279
      1.48368      0.85660      9.39745        -0.000076     -0.000044      0.002279
      0.00000      1.74882     12.71101         0.000000      0.001138      0.000469
      1.51453     -0.87441     12.71101         0.000986     -0.000569      0.000469
     -1.51453     -0.87441     12.71101        -0.000986     -0.000569      0.000469
      2.56793     -1.48259      9.23896        -0.000864      0.000499      0.000411
     -2.56793     -1.48259      9.23896         0.000864      0.000499      0.000411
      0.00000      2.96519      9.23896         0.000000     -0.000997      0.000411
      1.48368     -0.85660      7.13681        -0.000076      0.000044     -0.002279
     -1.48368     -0.85660      7.13681         0.000076      0.000044     -0.002279
      0.00000      1.71321      7.13681         0.000000     -0.000087     -0.002279
      1.36982     -2.37261      8.26713         0.000204     -0.000354     -0.000000
     -2.73965     -0.00000      8.26713        -0.000409      0.000000     -0.000000
      1.36982      2.37261      8.26713         0.000204      0.000354      0.000000
      2.73965     -0.00000      8.26713         0.000409      0.000000     -0.000000
     -1.36982     -2.37261      8.26713        -0.000204     -0.000354     -0.000000
     -1.36982      2.37261      8.26713        -0.000204      0.000354      0.000000
     -0.00000     -0.00000      5.53574         0.000000     -0.000000      0.001397
     -0.00000     -0.00000     10.99852         0.000000      0.000000     -0.001397
 -----------------------------------------------------------------------------------
    total drift:                               -0.000000     -0.000000      0.000000
```

The levels, in eV, are:

```
on the mesh  k = 0.3333 0.3333 0.0000  highest filled 1.2168  lowest empty 6.0670
on the mesh  k = 0.0000 0.0000 0.0000  highest filled 1.1117  lowest empty 5.2279
```

The gap is 5.2279 − 1.2168 = 4.0111 eV.

Step 5:

```
point 1
DAV:   8    -0.303058879690E+03   -0.65583E-06   -0.38566E-06  1528   0.222E-02
   1 F= -.30305888E+03 E0= -.30305888E+03  d E =-.363013E-28
  in kB       1.81864     1.81864  -190.97983    -0.00000     0.00001    -0.00000
  largest force 41.1 meV/Å
point 2
DAV:  10    -0.303061027399E+03   -0.57185E-06   -0.52195E-07  1040   0.912E-03
   1 F= -.30306103E+03 E0= -.30306103E+03  d E =-.287140E-38
  in kB      -1.60143    -1.60143  -187.28763    -0.00000     0.00001     0.00000
  largest force 5.0 meV/Å
```

The last point's cell, positions and forces are:

```
  volume of cell :      334.24
      direct lattice vectors                 reciprocal lattice vectors
     4.122724890  2.380256145  5.676762809     0.121279012  0.070020468  0.058718915
    -4.122724890  2.380256145  5.676762809    -0.121279012  0.070020468  0.058718915
    -0.000000000 -4.760512830  5.676762583    -0.000000000 -0.140040942  0.058718908

 POSITION                                       TOTAL-FORCE (eV/Angst)
 -----------------------------------------------------------------------------------
     -0.00000     -2.96151      7.54689         0.000000      0.000889     -0.004969
     -2.56474      1.48075      7.54689         0.000770     -0.000445     -0.004969
      2.56474      1.48075      7.54689        -0.000770     -0.000445     -0.004969
     -0.00000     -1.75747      3.91320         0.000000     -0.001143     -0.002296
     -1.52201      0.87873      3.91320        -0.000990      0.000572     -0.002296
      1.52201      0.87873      3.91320         0.000990      0.000572     -0.002296
     -0.00000     -1.70528      9.65259         0.000000      0.001375      0.004358
     -1.47682      0.85264      9.65259         0.001191     -0.000688      0.004358
      1.47682      0.85264      9.65259        -0.001191     -0.000688      0.004358
      0.00000      1.75747     13.11709         0.000000      0.001143      0.002296
      1.52201     -0.87873     13.11709         0.000990     -0.000572      0.002296
     -1.52201     -0.87873     13.11709        -0.000990     -0.000572      0.002296
      2.56474     -1.48075      9.48339        -0.000770      0.000445      0.004969
     -2.56474     -1.48075      9.48339         0.000770      0.000445      0.004969
     -0.00000      2.96151      9.48339         0.000000     -0.000889      0.004969
      1.47682     -0.85264      7.37769        -0.001191      0.000688     -0.004358
     -1.47682     -0.85264      7.37769         0.001191      0.000688     -0.004358
      0.00000      1.70528      7.37769         0.000000     -0.001375     -0.004358
      1.37720     -2.38537      8.51514         0.001117     -0.001935     -0.000000
     -2.75439     -0.00000      8.51514        -0.002234      0.000000      0.000000
      1.37720      2.38537      8.51514         0.001117      0.001935      0.000000
      2.75439     -0.00000      8.51514         0.002234     -0.000000     -0.000000
     -1.37720     -2.38537      8.51514        -0.001117     -0.001935     -0.000000
     -1.37720      2.38537      8.51514        -0.001117      0.001935      0.000000
      0.00000     -0.00000      5.85240         0.000000      0.000000     -0.000273
     -0.00000     -0.00000     11.17789         0.000000     -0.000000      0.000273
 -----------------------------------------------------------------------------------
    total drift:                               -0.000000      0.000000      0.000000
```

The levels, in eV, are:

```
on the mesh  k = 0.3333 0.3333 0.0000  highest filled 1.0377  lowest empty 5.7264
on the mesh  k = 0.0000 0.0000 0.0000  highest filled 0.9257  lowest empty 4.9021
```

The gap is 4.9021 − 1.0377 = 3.8644 eV.

Step 6:

```
point 1
DAV:  10    -0.301654083081E+03    0.10610E-06   -0.77818E-07  1280   0.121E-02
   1 F= -.30165408E+03 E0= -.30165408E+03  d E =-.740202E-22
  in kB     -17.62841   -17.62841  -264.41463    -0.00000     0.00001    -0.00000
  largest force 720.7 meV/Å
point 2
DAV:  12    -0.301931534920E+03    0.11091E-05   -0.97146E-07  1128   0.828E-03
   1 F= -.30193153E+03 E0= -.30193153E+03  d E =-.213587E-33
  in kB      -0.08521    -0.08521  -192.03069    -0.00000     0.00001    -0.00000
  largest force 273.0 meV/Å
point 3
DAV:  11    -0.301943777444E+03   -0.63685E-06   -0.57561E-07  1144   0.100E-02
   1 F= -.30194378E+03 E0= -.30194378E+03  d E =-.429764E-23
  in kB       4.28260     4.28260  -152.65536     0.00000     0.00000     0.00000
  largest force 396.4 meV/Å
point 4
DAV:  10    -0.301965724851E+03    0.69886E-07   -0.50959E-07  1176   0.964E-03
   1 F= -.30196572E+03 E0= -.30196572E+03  d E =-.505106E-32
  in kB      -2.25280    -2.25280  -160.28391     0.00000     0.00000    -0.00000
  largest force 121.3 meV/Å
point 5
DAV:   9    -0.301968137409E+03   -0.53195E-07   -0.58504E-07  1032   0.102E-02
   1 F= -.30196814E+03 E0= -.30196814E+03  d E =-.432554E-25
  in kB      -2.04936    -2.04936  -164.21813    -0.00000     0.00001    -0.00000
  largest force 15.9 meV/Å
point 6
DAV:   8    -0.301968467871E+03   -0.45721E-06   -0.31170E-07  1016   0.798E-03
   1 F= -.30196847E+03 E0= -.30196847E+03  d E =-.242596E-19
  in kB      -1.56717    -1.56717  -161.66799     0.00000     0.00000    -0.00000
  largest force 3.8 meV/Å
```

The last point's cell, positions and forces are:

```
  volume of cell :      347.13
      direct lattice vectors                 reciprocal lattice vectors
     4.139852267  2.390144639  5.847065708     0.120777257  0.069730780  0.057008655
    -4.139852267  2.390144639  5.847065708    -0.120777257  0.069730780  0.057008655
     0.000000000 -4.780289823  5.847065485     0.000000000 -0.139461565  0.057008648

 POSITION                                       TOTAL-FORCE (eV/Angst)
 -----------------------------------------------------------------------------------
     -0.00000     -2.95640      7.80060         0.000000     -0.001775     -0.003026
     -2.56032      1.47820      7.80060        -0.001537      0.000887     -0.003026
      2.56032      1.47820      7.80060         0.001537      0.000887     -0.003026
     -0.00000     -1.77819      3.99633         0.000000      0.001653      0.003387
     -1.53996      0.88910      3.99633         0.001432     -0.000827      0.003387
      1.53996      0.88910      3.99633        -0.001432     -0.000827      0.003387
     -0.00000     -1.71314      9.90377         0.000000      0.000503      0.003319
     -1.48362      0.85657      9.90377         0.000436     -0.000252      0.003319
      1.48362      0.85657      9.90377        -0.000436     -0.000252      0.003319
      0.00000      1.77819     13.54486         0.000000     -0.001653     -0.003387
      1.53996     -0.88910     13.54486        -0.001432      0.000827     -0.003387
     -1.53996     -0.88910     13.54486         0.001432      0.000827     -0.003387
      2.56032     -1.47820      9.74060         0.001537     -0.000887      0.003026
     -2.56032     -1.47820      9.74060        -0.001537     -0.000887      0.003026
     -0.00000      2.95640      9.74060         0.000000      0.001775      0.003026
      1.48362     -0.85657      7.63743        -0.000436      0.000252     -0.003319
     -1.48362     -0.85657      7.63743         0.000436      0.000252     -0.003319
      0.00000      1.71314      7.63743         0.000000     -0.000503     -0.003319
      1.39243     -2.41176      8.77060        -0.000880      0.001525      0.000000
     -2.78486     -0.00000      8.77060         0.001761      0.000000      0.000000
      1.39243      2.41176      8.77060        -0.000880     -0.001525     -0.000000
      2.78486     -0.00000      8.77060        -0.001761     -0.000000     -0.000000
     -1.39243     -2.41176      8.77060         0.000880      0.001525      0.000000
     -1.39243      2.41176      8.77060         0.000880     -0.001525     -0.000000
      0.00000     -0.00000      6.25266         0.000000      0.000000     -0.002539
      0.00000     -0.00000     11.28854         0.000000     -0.000000      0.002539
 -----------------------------------------------------------------------------------
    total drift:                               -0.000000     -0.000000      0.000000
```

The levels, in eV, are:

```
on the mesh  k = 0.3333 0.3333 0.0000  highest filled 0.7707  lowest empty 5.3246
on the mesh  k = 0.0000 0.0000 0.0000  highest filled 0.6502  lowest empty 4.5234
```

The gap is 4.5234 − 0.7707 = 3.7527 eV.

The table follows the longest of each kind of bond that the unstrained crystal has, which are the contacts within 1.2 times an atom's nearest distance and under 1 Å longer than the sum of the covalent radii, or else under 1.1 times that sum, counting only a cation's distances to anions. Together, the steps are:

| strain (%) | stress (GPa) | energy (meV/atom) | volume (Å³/atom) | space group | gap on the mesh (eV) | longest As–O (Å) | longest Er–O (Å) |
| --- | --- | --- | --- | --- | --- | --- | --- |
| 0.00 | -0.061 | 0.00 | 11.391 | R-3m | 4.178 | 1.868 | 2.267 |
| 3.00 | 4.531 | 4.76 | 11.632 | R-3m | 4.213 | 1.873 | 2.298 |
| 6.09 | 8.844 | 19.33 | 11.889 | R-3m | 4.189 | 1.879 | 2.334 |
| 9.27 | 13.070 | 43.74 | 12.169 | R-3m | 4.123 | 1.886 | 2.380 |
| 12.55 | 16.804 | 77.87 | 12.475 | R-3m | 4.011 | 1.894 | 2.448 |
| 15.93 | 18.506 | 120.08 | 12.855 | R-3m | 3.864 | 1.911 | 2.617 |
| 19.41 | 15.952 | 162.10 | 13.351 | R-3m | 3.753 | 1.926 | 2.873 |

In the relaxed steps the other five stresses stay within 0.029 GPa of the unstrained cell's. The first step's rise in stress over its strain is 153.1 GPa, where the elastic tensor, calculated separately, gives 156.5 for a very small one. The work of a step is the mean of stress times volume at its two ends, times its logarithmic strain, summed over the components. Up to step 5 that comes to 119.1 meV per atom, against a rise in energy of 120.1.

The highest stress is 18.51 GPa, at step 5, so the peak lies at a strain between 12.6 and 19.4%. If the curve bends downwards, no step rises by more than the one before it, so the peak is at most 2 × 16.804 − 13.070 = 20.54 GPa. The strength is then 18.51 to 20.54 GPa. At step 6 the bond that has stretched most in proportion, which need not be the longest, is Er–O, from 2.27 Å at rest to 2.87.

### The shear on (0 −1 1) along [−1 1 1]

In Cartesian axes the plane's normal is (0.00, -0.90, 0.44), and the side that it faces slides along (-0.61, 0.35, 0.71). Each step adds a strain of 4% to the last cell. At step 3 the stress fell when the relaxation started from the guess, so that run is set aside, and from that step on the listings are of runs without one.

Step 1:

```
point 1
DAV:  10    -0.306059041534E+03   -0.79819E-06   -0.48119E-06  3592   0.387E-02
   1 F= -.30605904E+03 E0= -.30605904E+03  d E =-.681745E-11
  in kB      -1.38802    17.83484   -21.47600   -16.70264    15.11603     8.97091
  largest force 62.0 meV/Å
point 2
DAV:  16    -0.306061391858E+03   -0.57444E-06   -0.61345E-06  3152   0.150E-02
   1 F= -.30606139E+03 E0= -.30606139E+03  d E =-.156480E-12
  in kB      -1.94129    18.83884   -22.48656   -17.88328    16.12392     8.91723
  largest force 10.7 meV/Å
point 3
DAV:   7    -0.306061466215E+03   -0.19627E-06   -0.74158E-07  2504   0.347E-02
   1 F= -.30606147E+03 E0= -.30606147E+03  d E =-.431055E-11
  in kB      -2.09227    18.56272   -22.66995   -17.89359    15.91117     8.82989
  largest force 4.3 meV/Å
```

The last point's cell, positions and forces are:

```
  volume of cell :      298.16
      direct lattice vectors                 reciprocal lattice vectors
     4.165390509  2.392127331  4.903766062     0.120089512  0.069307365  0.068108519
    -4.170278065  2.412884919  4.897712749    -0.119830117  0.073891575  0.065741549
    -0.142004077 -4.787311617  5.121960640    -0.000389964 -0.137011363  0.067167352

 POSITION                                       TOTAL-FORCE (eV/Angst)
 -----------------------------------------------------------------------------------
     -0.11807     -3.00158      6.55057         0.001110      0.001889     -0.002190
     -2.61505      1.48163      6.42934        -0.002259     -0.001028     -0.000321
      2.51513      1.44840      6.44970         0.001070     -0.000029     -0.000786
     -0.06284     -1.75348      3.57255        -0.000153     -0.002097      0.001890
     -1.54212      0.91830      3.48724         0.000827     -0.000643      0.000640
      1.52057      0.91147      3.49235        -0.000707     -0.001221      0.001333
     -0.11176     -1.73319      8.58227        -0.000738     -0.001101      0.004106
     -1.58155      0.91937      8.52141         0.001549     -0.000079     -0.000917
      1.45756      0.91041      8.54236        -0.001769     -0.000091     -0.000955
     -0.08406      1.77118     11.35089         0.000153      0.002097     -0.001890
      1.39523     -0.90060     11.43620        -0.000827      0.000643     -0.000640
     -1.66746     -0.89377     11.43109         0.000707      0.001221     -0.001333
      2.46816     -1.46393      8.49410         0.002259      0.001028      0.000321
     -2.66202     -1.43070      8.47374        -0.001070      0.000029      0.000786
     -0.02882      3.01929      8.37287        -0.001110     -0.001889      0.002190
      1.43466     -0.90167      6.40203        -0.001549      0.000079      0.000917
     -1.60445     -0.89270      6.38108         0.001769      0.000091      0.000955
     -0.03513      1.75089      6.34117         0.000738      0.001101     -0.004106
      1.26338     -2.38502      7.52193         0.000747      0.000614      0.002799
     -2.83167      0.02550      7.44470        -0.000910     -0.000390      0.001744
      1.34931      2.40563      7.41749        -0.000496     -0.000146     -0.002002
      2.68478     -0.00780      7.47874         0.000910      0.000390     -0.001744
     -1.49621     -2.38793      7.50595         0.000496      0.000146      0.002002
     -1.41027      2.40272      7.40150        -0.000747     -0.000614     -0.002799
     -0.04409      0.01396      4.94948         0.000125      0.000090     -0.000078
     -0.10280      0.00374      9.97396        -0.000125     -0.000090      0.000078
 -----------------------------------------------------------------------------------
    total drift:                                0.000000     -0.000000      0.000000
```

The levels, in eV, are:

```
on the mesh  k = 0.0000 -0.3333 0.3333  highest filled 1.8306  lowest empty 6.9712
on the mesh  k = 0.0000 0.0000 0.0000  highest filled 1.7448  lowest empty 6.0586
```

The gap is 6.0586 − 1.8306 = 4.2280 eV.

Step 2:

```
point 1
DAV:   9    -0.305707779238E+03    0.59321E-07   -0.71045E-06  3464   0.742E-02
   1 F= -.30570778E+03 E0= -.30570778E+03  d E =-.351006E-12
  in kB      -2.33687    38.78917   -39.75935   -34.27702    28.91885    17.72668
  largest force 66.4 meV/Å
point 2
DAV:  10    -0.305709961250E+03   -0.83795E-06   -0.64046E-06  3496   0.423E-02
   1 F= -.30570996E+03 E0= -.30570996E+03  d E =-.651057E-16
  in kB      -2.35453    36.73915   -40.77191   -33.64675    29.84938    16.58012
  largest force 9.3 meV/Å
```

The last point's cell, positions and forces are:

```
  volume of cell :      300.36
      direct lattice vectors                 reciprocal lattice vectors
     4.149548834  2.368037007  4.908875771     0.120576704  0.069572522  0.068225554
    -4.163089107  2.412634991  4.897262718    -0.119965731  0.078604992  0.063489920
    -0.284059495 -4.757816974  5.353775225    -0.000820423 -0.135693437  0.066151902

 POSITION                                       TOTAL-FORCE (eV/Angst)
 -----------------------------------------------------------------------------------
     -0.23973     -3.03360      6.74641        -0.001047     -0.002197      0.004615
     -2.65182      1.46606      6.50285         0.006686     -0.003135     -0.000814
      2.45142      1.40374      6.53749        -0.003464     -0.001492     -0.001776
     -0.12644     -1.72675      3.67404        -0.000679     -0.000234     -0.005560
     -1.53690      0.94504      3.50040        -0.002080     -0.001261     -0.001458
      1.49526      0.93447      3.51018         0.001349     -0.002589     -0.001547
     -0.22547     -1.69675      8.73464        -0.000220      0.004584     -0.005376
     -1.63100      0.94798      8.62091        -0.004626     -0.002743      0.001447
      1.38484      0.93527      8.65473         0.003930     -0.003276      0.002855
     -0.17116      1.74960     11.48587         0.000679      0.000234      0.005560
      1.23930     -0.92218     11.65951         0.002080      0.001261      0.001458
     -1.79286     -0.91162     11.64973        -0.001349      0.002589      0.001547
      2.35422     -1.44320      8.65707        -0.006686      0.003135      0.000814
     -2.74902     -1.38088      8.62242         0.003464      0.001492      0.001776
     -0.05787      3.05645      8.41350         0.001047      0.002197     -0.004615
      1.33340     -0.92513      6.53900         0.004626      0.002743     -0.001447
     -1.68244     -0.91241      6.50519        -0.003930      0.003276     -0.002855
     -0.07212      1.71960      6.42527         0.000220     -0.004584      0.005376
      1.13913     -2.37578      7.69837         0.002886     -0.001711     -0.004035
     -2.88925      0.04272      7.54943         0.004469      0.002998     -0.005592
      1.31134      2.40616      7.48507         0.002402      0.004775      0.007654
      2.59165     -0.01987      7.61048        -0.004469     -0.002998      0.005592
     -1.60894     -2.38331      7.67485        -0.002402     -0.004775     -0.007654
     -1.43673      2.39863      7.46154        -0.002886      0.001711      0.004035
     -0.09322      0.01963      5.03069        -0.000259      0.001720      0.000714
     -0.20438      0.00322     10.12922         0.000259     -0.001720     -0.000714
 -----------------------------------------------------------------------------------
    total drift:                               -0.000000      0.000000      0.000000
```

The levels, in eV, are:

```
on the mesh  k = 0.0000 -0.3333 0.3333  highest filled 1.7905  lowest empty 6.9530
on the mesh  k = 0.0000 0.0000 0.0000  highest filled 1.6741  lowest empty 6.0221
```

The gap is 6.0221 − 1.7905 = 4.2316 eV.

Step 3:

```
point 1
DAV:   9    -0.305043350911E+03   -0.58775E-06   -0.66685E-06  3440   0.937E-02
   1 F= -.30504335E+03 E0= -.30504335E+03  d E =-.101424E-22
  in kB       0.63491    81.58037   -65.38785   -64.27245    55.20612    29.89776
  largest force 607.8 meV/Å
point 2
DAV:  13    -0.305153867570E+03   -0.77383E-06   -0.77163E-06  3224   0.314E-02
   1 F= -.30515387E+03 E0= -.30515387E+03  d E =-.586997E-38
  in kB      -0.71308    48.02214   -52.56325   -46.66346    40.39150    22.21708
  largest force 80.5 meV/Å
point 3
DAV:  12    -0.305157781035E+03   -0.40221E-06   -0.14675E-06  2712   0.133E-02
   1 F= -.30515778E+03 E0= -.30515778E+03  d E =-.356026E-24
  in kB      -1.65296    52.27590   -55.69445   -46.51171    41.37370    22.58593
  largest force 18.5 meV/Å
point 4
DAV:   9    -0.305158600579E+03   -0.92747E-06   -0.99927E-06  3528   0.346E-02
   1 F= -.30515860E+03 E0= -.30515860E+03  d E =-.415157E-14
  in kB      -1.75188    51.99803   -55.88992   -46.18839    40.88578    22.58030
  largest force 22.2 meV/Å
point 5
DAV:  12    -0.305158167808E+03   -0.57278E-06   -0.49615E-06  3400   0.187E-02
   1 F= -.30515817E+03 E0= -.30515817E+03  d E =-.265885E-30
  in kB      -0.81467    48.68371   -53.91306   -43.20924    36.04226    19.52700
  largest force 114.9 meV/Å
point 6
DAV:  10    -0.305159824308E+03    0.91122E-06   -0.22722E-06  3224   0.236E-02
   1 F= -.30515982E+03 E0= -.30515982E+03  d E =-.107912E-36
  in kB      -1.97565    50.24608   -54.65855   -45.40886    39.96634    22.33310
  largest force 18.3 meV/Å
point 7
DAV:  12    -0.305161619623E+03   -0.21650E-06   -0.19247E-06  2824   0.116E-02
   1 F= -.30516162E+03 E0= -.30516162E+03  d E =-.129922E-33
  in kB      -1.71587    47.96413   -52.56347   -43.91799    38.08127    21.19955
  largest force 30.1 meV/Å
point 8
DAV:  12    -0.305163432655E+03   -0.37465E-06   -0.34888E-06  3232   0.172E-02
   1 F= -.30516343E+03 E0= -.30516343E+03  d E =-.280107E-23
  in kB      -0.76743    43.96952   -48.80209   -40.70673    33.69225    18.03483
  largest force 93.7 meV/Å
point 9
DAV:  11    -0.305165804680E+03   -0.39964E-06   -0.32040E-06  3008   0.162E-02
   1 F= -.30516580E+03 E0= -.30516580E+03  d E =-.189619E-20
  in kB      -0.42239    41.77996   -46.48156   -38.75408    31.61349    16.52628
  largest force 97.3 meV/Å
point 10
DAV:  14    -0.305176391251E+03   -0.74979E-08   -0.62041E-07  2488   0.210E-02
   1 F= -.30517639E+03 E0= -.30517639E+03  d E =-.292816E-14
  in kB       0.45342    31.16992   -34.21182   -28.11704    22.44453     9.63459
  largest force 168.0 meV/Å
point 11
DAV:  10    -0.305183895319E+03   -0.10722E-05   -0.10653E-05  3600   0.395E-02
   1 F= -.30518390E+03 E0= -.30518390E+03  d E =-.308288E-16
  in kB      -1.33477    30.94721   -29.98355   -27.47163    25.57517    11.44393
  largest force 200.2 meV/Å
point 12
DAV:  12    -0.305197825028E+03   -0.97015E-06   -0.49935E-06  3296   0.251E-02
   1 F= -.30519783E+03 E0= -.30519783E+03  d E =-.168878E-23
  in kB      -0.88229    23.26507   -18.75843   -19.59811    19.86244     8.02363
  largest force 188.3 meV/Å
point 13
DAV:  11    -0.305193646874E+03   -0.12269E-05   -0.10602E-05  3440   0.444E-02
   1 F= -.30519365E+03 E0= -.30519365E+03  d E =-.347166E-17
  in kB      -2.04176    27.13954   -31.09969   -26.98158    23.43800    12.28880
  largest force 202.9 meV/Å
point 14
DAV:  12    -0.305206808976E+03   -0.47659E-06   -0.20697E-06  2968   0.178E-02
   1 F= -.30520681E+03 E0= -.30520681E+03  d E =-.103729E-15
  in kB      -1.74660    21.16874   -23.41207   -20.49342    19.39778     8.71218
  largest force 44.9 meV/Å
point 15
DAV:  10    -0.305210321819E+03   -0.98481E-06   -0.47162E-06  3416   0.163E-02
   1 F= -.30521032E+03 E0= -.30521032E+03  d E =-.352853E-17
  in kB      -2.16637    21.35258   -24.63913   -20.87997    18.62725     9.55171
  largest force 22.6 meV/Å
point 16
DAV:  11    -0.305211169399E+03   -0.16813E-06   -0.40403E-06  2928   0.132E-02
   1 F= -.30521117E+03 E0= -.30521117E+03  d E =-.110313E-18
  in kB      -1.77871    19.74698   -23.60913   -19.45601    16.95524     9.37221
  largest force 23.8 meV/Å
point 17
DAV:   7    -0.305211424300E+03   -0.94203E-06   -0.77003E-06  3256   0.351E-02
   1 F= -.30521142E+03 E0= -.30521142E+03  d E =-.255029E-17
  in kB      -2.06177    19.94436   -23.94650   -19.43138    16.85184     9.68236
  largest force 12.0 meV/Å
```

The last point's cell, positions and forces are:

```
  volume of cell :      305.26
      direct lattice vectors                 reciprocal lattice vectors
     3.904330745  2.272770204  4.709623395     0.124857505  0.071658141  0.074242139
    -4.425105438  2.484773652  5.043676903    -0.115716385  0.080753445  0.056960184
    -0.584161926 -4.793494203  5.609077118    -0.000783689 -0.132780692  0.064726997

 POSITION                                       TOTAL-FORCE (eV/Angst)
 -----------------------------------------------------------------------------------
     -0.72789     -3.07610      6.97485         0.000071      0.007244      0.001447
     -3.05931      1.40477      6.64582         0.001754     -0.002682      0.002363
      2.03473      1.29766      6.46316         0.002553     -0.000029      0.001905
     -0.22818     -1.71012      3.76997        -0.003779     -0.001889     -0.003501
     -1.65941      1.01552      3.56219         0.000112      0.005318     -0.002892
      1.40902      0.93251      3.43221        -0.006970     -0.001081      0.001191
     -0.60687     -1.67121      8.90113         0.001984     -0.001773      0.000267
     -1.94971      0.96350      8.72559        -0.004636      0.002577      0.001569
      1.15325      0.99167      8.68261        -0.002216     -0.000648      0.005700
     -0.87676      1.67416     11.59241         0.003779      0.001889      0.003501
      0.55447     -1.05147     11.80019        -0.000112     -0.005318      0.002892
     -2.51395     -0.96846     11.93017         0.006970      0.001081     -0.001191
      1.95438     -1.44072      8.71655        -0.001754      0.002682     -0.002363
     -3.13966     -1.33361      8.89922        -0.002553      0.000029     -0.001905
     -0.37705      3.04015      8.38752        -0.000071     -0.007244     -0.001447
      0.84477     -0.99945      6.63679         0.004636     -0.002577     -0.001569
     -2.25819     -1.02762      6.67977         0.002216      0.000648     -0.005700
     -0.49806      1.63526      6.46124        -0.001984      0.001773     -0.000267
      0.73952     -2.47970      7.84434        -0.000625     -0.008917      0.004852
     -3.29958      0.08634      7.82845         0.004807     -0.000063     -0.004846
      0.91606      2.36306      7.36840        -0.004870      0.002892     -0.000988
      2.19464     -0.12229      7.53393        -0.004807      0.000063      0.004846
     -2.02099     -2.39901      7.99397         0.004870     -0.002892      0.000988
     -1.84445      2.44375      7.51803         0.000625      0.008917     -0.004852
     -0.75552     -0.17125      5.24148         0.001787     -0.008536      0.008187
     -0.34942      0.13530     10.12090        -0.001787      0.008536     -0.008187
 -----------------------------------------------------------------------------------
    total drift:                                0.000000     -0.000000      0.000000
```

The levels, in eV, are:

```
on the mesh  k = 0.3333 -0.3333 0.3333  highest filled 1.7471  lowest empty 6.7536
on the mesh  k = 0.0000 0.0000 0.0000  highest filled 1.6012  lowest empty 5.7672
```

The gap is 5.7672 − 1.7471 = 4.0201 eV.

The table follows the longest of each kind of bond that the unstrained crystal has, which are the contacts within 1.2 times an atom's nearest distance and under 1 Å longer than the sum of the covalent radii, or else under 1.1 times that sum, counting only a cation's distances to anions. Together, the steps are:

| strain (%) | stress (GPa) | energy (meV/atom) | volume (Å³/atom) | space group | gap on the mesh (eV) | longest As–O (Å) | longest Er–O (Å) |
| --- | --- | --- | --- | --- | --- | --- | --- |
| 0.00 | -0.003 | 0.00 | 11.391 | R-3m | 4.178 | 1.868 | 2.267 |
| 4.00 | 3.281 | 4.68 | 11.468 | P-1 | 4.228 | 1.876 | 2.319 |
| 8.03 | 6.164 | 18.20 | 11.552 | P-1 | 4.232 | 1.884 | 2.382 |
| 12.61 | 3.517 | 37.38 | 11.741 | P-1 | 4.020 | 1.914 | 3.029 |

In the relaxed steps the other five stresses stay within 0.040 GPa of the unstrained cell's. The first step's rise in stress over its strain is 82.1 GPa, where the elastic tensor, calculated separately, gives 85.3 for a very small one. The work of a step is the mean of stress times volume at its two ends, times its logarithmic strain, summed over the components. Up to step 2 that comes to 18.1 meV per atom, against a rise in energy of 18.2.

The highest stress is 6.16 GPa, at step 2, so the peak lies at a strain between 4.0 and 12.6%. If the curve bends downwards, no step rises by more than the one before it, so the peak is at most 2 × 6.164 − 3.281 = 9.05 GPa. The strength is then 6.16 to 9.05 GPa. At step 3 the bond that has stretched most in proportion, which need not be the longest, is Er–O, from 2.27 Å at rest to 3.03.

### All the loads

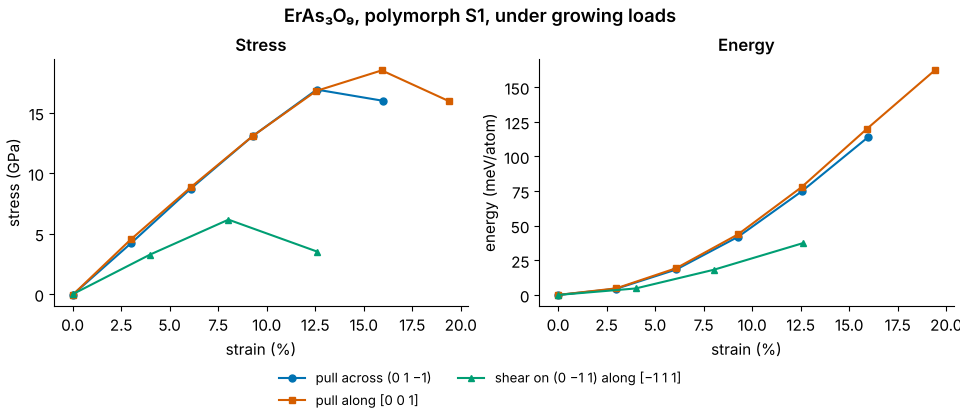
The stress (left) and the energy (right) of polymorph S1 along each load, with the other strains and the atoms relaxed at every step. A curve's peak, which lies near its highest point, is its ideal strength.

These strengths are for a perfect crystal at 0 K, with its symmetry kept, and along these loads alone. The weakest direction may be another, and vibrations and flaws would lower them all. Their ranges come from the steps' size alone, and leave out the k-mesh and the functional's error.

## Thermal expansion and heat capacity of polymorph S1

The phonons here are calculated in the learned interatomic potential that was used for the structure search.

A harmonic crystal doesn't expand. A real one does because its frequencies change with strain, so that straining it can lower the phonons' free energy at the cost of some elastic energy. Two routes are taken. The first expands to first order about the static structure, which gives every direction. The second finds the least of the free energy over several volumes, which also gives the bulk modulus against temperature, but it keeps the static shape of the cell at each volume. Neither includes the change of frequency that the phonons' own amplitudes bring.

### Polymorph S1

The structure (R-3m, 26 atoms) was taken from DFT and relaxed again in the learned potential, since phonons need a structure at rest in the forces that are used. Its volume went from 11.393 to 11.347 Å³ per atom, a change of −0.4%, and the furthest that an atom moved within the cell was 0.019 Å. The conventional cell is then a = 8.316, b = 8.316 and c = 14.780 Å, with α = 90.0°, β = 90.0° and γ = 120.0°.

The force constants come from moving each of the 26 atoms of the primitive cell by ±0.02 Å along three axes, in a supercell of 546 atoms whose shortest repeat is 19.8 Å. On a mesh of 8×8×8 wave vectors, which avoids Γ, the frequencies reach 24.42 THz and average 13.58 THz. As interpolated, the lowest is imaginary, at 0.15i THz, and the 0.01% of the modes that are imaginary or under 0.1 THz are left out of every sum.

The softest interpolated modes were calculated again in supercells that hold their wave vectors, which are given in the conventional cell's reciprocal axes.

| q | Atoms in the supercell | Lowest mode as interpolated (THz) | Calculated directly (THz) |
| --- | --- | --- | --- |
| (0, 0, −1/4) | 312 | 0.16i | 0.51 |

The mesh's modes are spread as follows, per atom of the crystal. Each mode is divided among the elements by their shares of its kinetic energy.

| Frequency (THz) | All | O | As | Er |
| --- | --- | --- | --- | --- |
| 0.00 to 0.81 | 0.0020 | 0.0005 | 0.0008 | 0.0006 |
| 0.81 to 1.63 | 0.0161 | 0.0037 | 0.0060 | 0.0064 |
| 1.63 to 2.44 | 0.0814 | 0.0130 | 0.0215 | 0.0469 |
| 2.44 to 3.26 | 0.0992 | 0.0180 | 0.0270 | 0.0542 |
| 3.26 to 4.07 | 0.1369 | 0.0316 | 0.0508 | 0.0544 |
| 4.07 to 4.88 | 0.1131 | 0.0319 | 0.0457 | 0.0355 |
| 4.88 to 5.70 | 0.1040 | 0.0296 | 0.0585 | 0.0159 |
| 5.70 to 6.51 | 0.0775 | 0.0159 | 0.0570 | 0.0046 |
| 6.51 to 7.33 | 0.0380 | 0.0190 | 0.0175 | 0.0015 |
| 7.33 to 8.14 | 0.0971 | 0.0711 | 0.0248 | 0.0012 |
| 8.14 to 8.96 | 0.1594 | 0.1243 | 0.0332 | 0.0019 |
| 8.96 to 9.77 | 0.1109 | 0.0740 | 0.0349 | 0.0020 |
| 9.77 to 10.58 | 0.0834 | 0.0626 | 0.0198 | 0.0009 |
| 10.58 to 11.40 | 0.1576 | 0.1212 | 0.0348 | 0.0016 |
| 11.40 to 12.21 | 0.0972 | 0.0599 | 0.0367 | 0.0006 |
| 12.21 to 13.03 | 0.1020 | 0.0412 | 0.0602 | 0.0006 |
| 13.03 to 13.84 | 0.0720 | 0.0409 | 0.0307 | 0.0004 |
| 13.84 to 14.65 | 0.0664 | 0.0530 | 0.0130 | 0.0004 |
| 14.65 to 15.47 | 0.0745 | 0.0720 | 0.0025 | 0.0000 |
| 15.47 to 16.28 | 0.0580 | 0.0560 | 0.0020 | 0.0000 |
| 16.28 to 17.10 | 0.1002 | 0.0922 | 0.0079 | 0.0000 |
| 17.10 to 17.91 | 0.1073 | 0.0937 | 0.0135 | 0.0001 |
| 17.91 to 18.72 | 0.1837 | 0.1646 | 0.0191 | 0.0001 |
| 18.72 to 19.54 | 0.0729 | 0.0618 | 0.0110 | 0.0000 |
| 19.54 to 20.35 | 0.1414 | 0.1282 | 0.0131 | 0.0001 |
| 20.35 to 21.17 | 0.0409 | 0.0344 | 0.0064 | 0.0000 |
| 21.17 to 21.98 | 0.1121 | 0.1003 | 0.0117 | 0.0000 |
| 21.98 to 22.80 | 0.1759 | 0.1630 | 0.0128 | 0.0002 |
| 22.80 to 23.61 | 0.1767 | 0.1675 | 0.0090 | 0.0002 |
| 23.61 to 24.42 | 0.1423 | 0.1318 | 0.0102 | 0.0003 |

#### Heat capacity and entropy

With x = hν/kT, a mode adds k·x²eˣ/(eˣ − 1)² to the heat capacity, k[x/(eˣ − 1) − ln(1 − e⁻ˣ)] to the entropy, and hν/2 + kT ln(1 − e⁻ˣ) to the free energy. These are averaged over the mesh, and given per atom. The mean square frequency is 231.84 THz², which corresponds to a Debye temperature of (h/k)·√(5⟨ν²⟩/3) = 943 K.

| T (K) | Free energy (meV) | Energy (meV) | Entropy (k) | Cv (k) | Cv (J/(g K)) |
| --- | --- | --- | --- | --- | --- |
| 0 | 84.26 | 84.26 | 0.0000 | 0.0000 | 0.0000 |
| 30 | 84.24 | 84.33 | 0.0322 | 0.0905 | 0.0182 |
| 40 | 84.20 | 84.44 | 0.0684 | 0.1662 | 0.0335 |
| 50 | 84.12 | 84.61 | 0.1141 | 0.2471 | 0.0498 |
| 75 | 83.73 | 85.37 | 0.2533 | 0.4539 | 0.0915 |
| 100 | 83.02 | 86.57 | 0.4125 | 0.6631 | 0.1337 |
| 125 | 81.95 | 88.23 | 0.5830 | 0.8721 | 0.1759 |
| 150 | 80.50 | 90.33 | 0.7601 | 1.0767 | 0.2171 |
| 200 | 76.45 | 95.80 | 1.1228 | 1.4539 | 0.2932 |
| 250 | 70.83 | 102.76 | 1.4822 | 1.7677 | 0.3565 |
| 300 | 63.69 | 110.93 | 1.8273 | 2.0144 | 0.4062 |
| 350 | 55.11 | 120.04 | 2.1527 | 2.2038 | 0.4444 |
| 400 | 45.17 | 129.86 | 2.4569 | 2.3486 | 0.4736 |
| 450 | 33.97 | 140.23 | 2.7402 | 2.4601 | 0.4961 |
| 500 | 21.59 | 151.02 | 3.0041 | 2.5469 | 0.5136 |
| 600 | −6.40 | 173.54 | 3.4802 | 2.6699 | 0.5384 |
| 700 | −38.22 | 196.92 | 3.8982 | 2.7501 | 0.5546 |
| 800 | −73.45 | 220.87 | 4.2692 | 2.8048 | 0.5656 |
| 900 | −111.69 | 245.21 | 4.6019 | 2.8436 | 0.5734 |
| 1000 | −152.67 | 269.85 | 4.9030 | 2.8720 | 0.5791 |

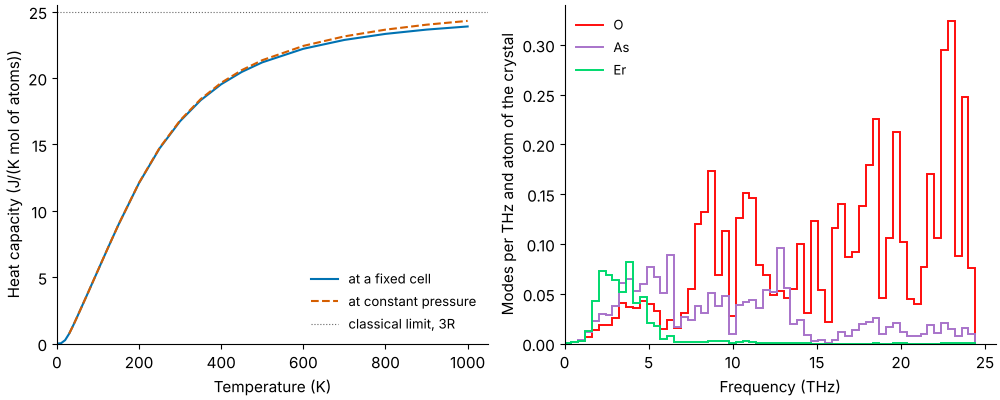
The lattice's heat capacity in S1 (left), and the density of the phonons from which it comes, divided among the elements by their shares of each mode's kinetic energy (right).

#### Stiffness

The cell was strained by ±0.6% in each of the six Voigt directions, with shears as engineering strains, and its atoms were relaxed each time. x, y and z are the Cartesian axes in which the conventional cell's unit vectors are a = (1.000, 0.000, 0.000), b = (−0.500, 0.866, 0.000), c = (0.000, 0.000, 1.000). Stresses are in GPa, and positive in tension.

| Strain | xx | yy | zz | yz | xz | xy | Energy (meV/atom) | Largest shift (Å) |
| --- | --- | --- | --- | --- | --- | --- | --- | --- |
| +xx | 2.067 | 0.847 | 0.421 | −0.140 | 0.000 | 0.000 | 0.442 | 0.007 |
| −xx | −2.121 | −0.873 | −0.438 | 0.147 | 0.000 | 0.000 | 0.450 | 0.007 |
| +yy | 0.845 | 2.071 | 0.422 | 0.142 | 0.000 | 0.000 | 0.442 | 0.008 |
| −yy | −0.877 | −2.117 | −0.439 | −0.148 | 0.000 | 0.000 | 0.450 | 0.008 |
| +zz | 0.423 | 0.423 | 1.068 | 0.000 | 0.000 | 0.000 | 0.230 | 0.006 |
| −zz | −0.436 | −0.437 | −1.087 | 0.000 | 0.000 | 0.000 | 0.231 | 0.006 |
| +yz | −0.145 | 0.145 | −0.003 | 0.325 | 0.000 | 0.000 | 0.071 | 0.010 |
| −yz | 0.145 | −0.146 | −0.003 | −0.328 | 0.000 | 0.000 | 0.070 | 0.010 |
| +xz | 0.001 | −0.001 | −0.003 | 0.003 | 0.328 | −0.145 | 0.070 | 0.009 |
| −xz | 0.001 | −0.001 | −0.003 | 0.003 | −0.328 | 0.145 | 0.070 | 0.009 |
| +xy | 0.003 | −0.002 | 0.001 | 0.002 | −0.145 | 0.617 | 0.131 | 0.005 |
| −xy | 0.003 | −0.002 | 0.001 | 0.002 | 0.145 | −0.617 | 0.131 | 0.005 |

Each column of the stiffness is the difference between two such stresses over 0.012. So C₁₁ = (2.067 − (−2.121))/0.012 = 349.0 GPa. Making the matrix symmetric and giving it the relaxed structure's symmetry changes no entry by more than 0.3 GPa.

| C (GPa) | xx | yy | zz | yz | xz | xy |
| --- | --- | --- | --- | --- | --- | --- |
| xx | 349.0 | 143.4 | 71.6 | −24.2 | 0.0 | 0.0 |
| yy | 143.4 | 349.0 | 71.6 | 24.2 | 0.0 | 0.0 |
| zz | 71.6 | 71.6 | 179.6 | 0.0 | 0.0 | 0.0 |
| yz | −24.2 | 24.2 | 0.0 | 54.5 | 0.0 | 0.0 |
| xz | 0.0 | 0.0 | 0.0 | 0.0 | 54.5 | −24.2 |
| xy | 0.0 | 0.0 | 0.0 | 0.0 | −24.2 | 102.8 |

Its least eigenvalue is 44.5 GPa, so it resists every strain. Its inverse is the compliance S, and one over the sum of S's upper left nine entries is the static bulk modulus under even pressure, 138.3 GPa.

#### Grüneisen parameters

The force constants were calculated again in each of the twelve strained cells. A mode with eigenvector e and angular frequency ω then has γᵢ = −⟨e|∂D/∂εᵢ|e⟩/(2ω²) = −∂ln ω/∂εᵢ, where D is the dynamical matrix, and its volume parameter is the mean of γ along x, y and z. The optical modes at Γ are these. Each tensor is given the relaxed structure's symmetry, since a supercell can have less. Modes within 0.005 THz share their mean. No separate long-range electric term is added to the phonons, so the splitting of longitudinal from transverse optical modes is missing at Γ and rough near it.

| Mode | THz | Mostly | γ xx | γ yy | γ zz | γ volume |
| --- | --- | --- | --- | --- | --- | --- |
| 4 | 2.88 | Er 87% | 1.58 | 1.58 | 2.02 | 1.73 |
| 5 | 2.89 | Er 87% | 1.40 | 1.40 | 1.75 | 1.52 |
| 6 | 3.76 | Er 64% | 1.57 | 1.57 | 2.89 | 2.01 |
| 7 | 3.76 | Er 64% | 1.26 | 1.26 | 2.84 | 1.78 |
| 8 | 3.92 | Er 96% | 2.08 | 2.08 | 1.75 | 1.97 |
| 9 | 4.65 | Er 63% | 1.72 | 1.72 | 0.89 | 1.45 |
| 10 | 4.77 | As 55% | −0.23 | −0.23 | 1.20 | 0.25 |
| 11 | 4.78 | As 55% | −0.23 | −0.23 | 1.20 | 0.25 |
| 12 | 5.02 | As 90% | 0.83 | 0.83 | 1.03 | 0.90 |
| 13 | 5.04 | As 58% | 0.25 | 0.25 | 0.90 | 0.46 |
| 14 | 5.04 | As 58% | 0.25 | 0.25 | 0.90 | 0.46 |
| 15 | 5.06 | As 83% | −0.03 | −0.03 | −0.06 | −0.04 |
| 16 | 6.05 | As 96% | 0.77 | 0.77 | 0.74 | 0.76 |
| 17 | 7.16 | O 55% | 1.36 | 1.36 | 0.34 | 1.02 |
| 18 | 7.16 | O 55% | 1.36 | 1.36 | 0.34 | 1.02 |
| 19 | 7.56 | O 97% | 0.89 | 0.89 | −0.41 | 0.46 |
| 20 | 7.56 | O 97% | 0.89 | 0.89 | −0.41 | 0.46 |
| 21 | 8.67 | O 72% | 1.59 | 1.59 | 0.80 | 1.32 |
| 22 | 8.67 | O 70% | 1.59 | 1.59 | 0.80 | 1.32 |
| 23 | 8.68 | O 91% | 0.80 | 0.80 | 0.68 | 0.76 |
| 24 | 8.68 | O 92% | 0.80 | 0.80 | 0.68 | 0.76 |
| 25 | 8.77 | O 57% | 1.06 | 1.06 | 0.58 | 0.90 |
| 26 | 8.77 | O 59% | 1.06 | 1.06 | 0.58 | 0.90 |
| 27 | 9.77 | O 77% | 1.39 | 1.39 | 0.39 | 1.06 |
| 28 | 10.45 | O 89% | 0.85 | 0.85 | 0.11 | 0.60 |
| 29 | 10.45 | O 89% | 0.85 | 0.85 | 0.11 | 0.60 |
| 30 | 10.76 | O 68% | 0.84 | 0.84 | 0.32 | 0.66 |
| 31 | 10.76 | O 68% | 0.84 | 0.84 | 0.32 | 0.66 |
| 32 | 11.56 | O 50% | 1.26 | 1.26 | 0.58 | 1.03 |
| 33 | 11.56 | O 50% | 1.26 | 1.26 | 0.58 | 1.03 |
| 34 | 11.73 | O 74% | 1.07 | 1.07 | 0.70 | 0.95 |
| 35 | 12.02 | O 56% | 1.39 | 1.39 | 0.71 | 1.16 |
| 36 | 12.11 | O 75% | 0.61 | 0.61 | 0.05 | 0.42 |
| 37 | 12.11 | O 75% | 0.61 | 0.61 | 0.05 | 0.42 |
| 38 | 12.21 | O 79% | 1.15 | 1.15 | 0.20 | 0.84 |
| 39 | 12.71 | As 88% | 1.18 | 1.18 | 0.48 | 0.94 |
| 40 | 12.71 | As 88% | 1.18 | 1.18 | 0.48 | 0.94 |
| 41 | 14.58 | O 70% | 0.68 | 0.68 | 0.28 | 0.55 |
| 42 | 14.66 | O 80% | 0.84 | 0.84 | 0.20 | 0.62 |
| 43 | 14.75 | O 96% | 1.90 | 1.90 | 0.54 | 1.45 |
| 44 | 14.84 | O 100% | 2.06 | 2.06 | 0.33 | 1.48 |
| 45 | 16.19 | O 98% | 1.55 | 1.55 | 0.42 | 1.18 |
| 46 | 16.19 | O 98% | 1.55 | 1.55 | 0.42 | 1.18 |
| 47 | 16.27 | O 90% | 1.88 | 1.88 | 0.65 | 1.47 |
| 48 | 16.43 | O 85% | 1.76 | 1.76 | 0.81 | 1.44 |
| 49 | 16.43 | O 85% | 1.76 | 1.76 | 0.81 | 1.44 |
| 50 | 17.77 | O 93% | 1.85 | 1.85 | 0.44 | 1.38 |
| 51 | 17.88 | O 90% | 1.61 | 1.61 | 0.66 | 1.29 |
| 52 | 17.88 | O 90% | 1.61 | 1.61 | 0.66 | 1.29 |
| 53 | 18.35 | O 91% | 1.74 | 1.74 | 0.38 | 1.28 |
| 54 | 18.35 | O 91% | 1.74 | 1.74 | 0.38 | 1.28 |
| 55 | 18.47 | O 87% | 1.57 | 1.57 | 0.86 | 1.33 |
| 56 | 18.47 | O 87% | 1.57 | 1.57 | 0.86 | 1.33 |
| 57 | 19.00 | O 81% | 1.24 | 1.24 | 0.52 | 1.00 |
| 58 | 19.23 | O 67% | 1.42 | 1.42 | 0.63 | 1.16 |
| 59 | 19.76 | O 88% | 1.05 | 1.05 | 0.49 | 0.86 |
| 60 | 19.76 | O 88% | 1.05 | 1.05 | 0.49 | 0.86 |
| 61 | 20.25 | O 98% | 1.19 | 1.19 | 0.27 | 0.89 |
| 62 | 20.25 | O 98% | 1.19 | 1.19 | 0.27 | 0.89 |
| 63 | 21.44 | O 90% | 1.35 | 1.35 | −0.11 | 0.86 |
| 64 | 21.45 | O 90% | 0.95 | 0.95 | 0.61 | 0.84 |
| 65 | 21.45 | O 90% | 0.95 | 0.95 | 0.61 | 0.84 |
| 66 | 21.80 | O 72% | 1.13 | 1.13 | 0.36 | 0.88 |
| 67 | 22.30 | O 86% | 1.18 | 1.18 | 0.08 | 0.81 |
| 68 | 22.30 | O 86% | 1.18 | 1.18 | 0.08 | 0.81 |
| 69 | 22.34 | O 100% | 1.21 | 1.21 | 0.19 | 0.87 |
| 70 | 22.74 | O 99% | 0.70 | 0.70 | 0.66 | 0.68 |
| 71 | 22.74 | O 99% | 0.70 | 0.70 | 0.66 | 0.68 |
| 72 | 22.81 | O 99% | 0.66 | 0.66 | 0.70 | 0.67 |
| 73 | 22.91 | O 99% | 0.74 | 0.74 | 0.63 | 0.70 |
| 74 | 22.92 | O 99% | 0.74 | 0.74 | 0.63 | 0.70 |
| 75 | 23.47 | O 98% | 0.69 | 0.69 | 0.69 | 0.69 |
| 76 | 23.52 | O 100% | 0.90 | 0.90 | 1.08 | 0.96 |
| 77 | 23.88 | O 94% | 0.95 | 0.95 | 0.58 | 0.83 |
| 78 | 23.88 | O 94% | 0.95 | 0.95 | 0.58 | 0.83 |

Over the whole mesh, with the branches numbered by frequency at each wave vector:

| Branch | Range (THz) | Mean γ | Its standard deviation | Heat capacity at 300 K (k) | Mostly |
| --- | --- | --- | --- | --- | --- |
| 1 | 0.15i to 2.30 | −0.44 | 0.73 | 0.990 | Er 52% |
| 2 | 0.36 to 2.42 | 0.22 | 0.42 | 0.991 | Er 53% |
| 3 | 0.57 to 2.78 | 0.66 | 0.38 | 0.988 | Er 63% |
| 4 | 2.35 to 3.17 | 0.91 | 0.42 | 0.984 | Er 60% |
| 5 | 2.67 to 3.37 | 0.79 | 0.73 | 0.980 | Er 47% |
| 6 | 2.99 to 3.76 | 0.91 | 0.49 | 0.976 | Er 41% |
| 7 | 3.28 to 4.11 | 0.90 | 0.45 | 0.973 | As 40% |
| 8 | 3.41 to 4.38 | 1.03 | 0.50 | 0.969 | Er 39% |
| 9 | 3.75 to 4.71 | 1.07 | 0.45 | 0.966 | Er 42% |
| 10 | 3.99 to 4.74 | 0.99 | 0.37 | 0.961 | As 40% |
| 11 | 4.32 to 5.00 | 0.80 | 0.31 | 0.957 | As 39% |
| 12 | 4.55 to 5.12 | 0.83 | 0.25 | 0.951 | As 45% |
| 13 | 4.85 to 5.50 | 0.75 | 0.21 | 0.946 | As 59% |
| 14 | 5.07 to 5.71 | 0.77 | 0.26 | 0.940 | As 49% |
| 15 | 5.08 to 6.00 | 0.63 | 0.17 | 0.933 | As 71% |
| 16 | 5.79 to 6.32 | 1.08 | 0.14 | 0.922 | As 77% |
| 17 | 6.13 to 7.22 | 1.09 | 0.14 | 0.910 | As 53% |
| 18 | 6.94 to 7.81 | 0.92 | 0.11 | 0.892 | O 58% |
| 19 | 7.51 to 8.08 | 0.78 | 0.11 | 0.880 | O 76% |
| 20 | 7.60 to 8.27 | 0.85 | 0.17 | 0.873 | O 76% |
| 21 | 8.11 to 8.60 | 0.82 | 0.12 | 0.863 | O 81% |
| 22 | 8.25 to 8.66 | 0.89 | 0.13 | 0.859 | O 79% |
| 23 | 8.56 to 8.73 | 0.91 | 0.15 | 0.855 | O 75% |
| 24 | 8.63 to 8.99 | 0.88 | 0.14 | 0.850 | O 79% |
| 25 | 8.79 to 9.41 | 0.95 | 0.07 | 0.838 | O 64% |
| 26 | 8.80 to 9.53 | 0.93 | 0.09 | 0.831 | O 66% |
| 27 | 9.46 to 9.94 | 0.93 | 0.07 | 0.823 | O 69% |
| 28 | 9.88 to 10.47 | 0.83 | 0.09 | 0.803 | O 73% |
| 29 | 10.22 to 10.60 | 0.82 | 0.13 | 0.795 | O 77% |
| 30 | 10.53 to 11.08 | 0.85 | 0.11 | 0.788 | O 75% |
| 31 | 10.62 to 11.15 | 0.81 | 0.08 | 0.784 | O 79% |
| 32 | 10.87 to 11.55 | 0.85 | 0.08 | 0.774 | O 80% |
| 33 | 10.97 to 11.56 | 0.82 | 0.07 | 0.768 | O 75% |
| 34 | 11.13 to 11.81 | 0.78 | 0.07 | 0.761 | O 75% |
| 35 | 11.33 to 12.38 | 0.84 | 0.11 | 0.747 | O 53% |
| 36 | 11.72 to 12.45 | 0.81 | 0.12 | 0.739 | O 52% |
| 37 | 12.09 to 12.98 | 0.80 | 0.12 | 0.721 | As 52% |
| 38 | 12.16 to 13.27 | 0.79 | 0.08 | 0.715 | As 62% |
| 39 | 12.63 to 13.54 | 0.74 | 0.08 | 0.701 | As 58% |
| 40 | 12.71 to 13.78 | 0.70 | 0.09 | 0.694 | O 57% |
| 41 | 13.71 to 14.52 | 0.64 | 0.03 | 0.670 | O 81% |
| 42 | 13.89 to 14.74 | 0.62 | 0.09 | 0.661 | O 79% |
| 43 | 14.70 to 14.84 | 1.46 | 0.07 | 0.640 | O 99% |
| 44 | 14.81 to 15.53 | 1.48 | 0.02 | 0.625 | O 94% |
| 45 | 15.68 to 16.16 | 1.30 | 0.04 | 0.596 | O 97% |
| 46 | 15.81 to 16.56 | 1.33 | 0.06 | 0.585 | O 95% |
| 47 | 16.28 to 16.82 | 1.35 | 0.05 | 0.574 | O 91% |
| 48 | 16.51 to 17.10 | 1.35 | 0.04 | 0.568 | O 92% |
| 49 | 16.56 to 17.53 | 1.32 | 0.05 | 0.546 | O 87% |
| 50 | 17.36 to 17.83 | 1.29 | 0.07 | 0.537 | O 88% |
| 51 | 17.68 to 18.07 | 1.35 | 0.08 | 0.527 | O 88% |
| 52 | 17.88 to 18.28 | 1.21 | 0.10 | 0.521 | O 86% |
| 53 | 18.21 to 18.37 | 1.17 | 0.05 | 0.512 | O 94% |
| 54 | 18.27 to 18.46 | 1.18 | 0.05 | 0.510 | O 91% |
| 55 | 18.39 to 18.61 | 1.24 | 0.02 | 0.505 | O 89% |
| 56 | 18.42 to 19.09 | 1.20 | 0.05 | 0.498 | O 86% |
| 57 | 18.94 to 19.57 | 1.02 | 0.07 | 0.479 | O 86% |
| 58 | 19.24 to 19.71 | 0.97 | 0.09 | 0.470 | O 88% |
| 59 | 19.45 to 19.86 | 0.96 | 0.07 | 0.464 | O 91% |
| 60 | 19.63 to 20.08 | 0.96 | 0.07 | 0.459 | O 91% |
| 61 | 19.75 to 20.45 | 0.93 | 0.05 | 0.450 | O 90% |
| 62 | 19.99 to 21.00 | 0.95 | 0.05 | 0.435 | O 85% |
| 63 | 20.92 to 21.62 | 0.87 | 0.02 | 0.410 | O 87% |
| 64 | 21.40 to 21.82 | 0.85 | 0.03 | 0.401 | O 91% |
| 65 | 21.46 to 21.92 | 0.86 | 0.03 | 0.398 | O 90% |
| 66 | 21.74 to 22.44 | 0.84 | 0.04 | 0.382 | O 90% |
| 67 | 22.17 to 22.61 | 0.81 | 0.04 | 0.377 | O 90% |
| 68 | 22.30 to 22.64 | 0.81 | 0.03 | 0.374 | O 90% |
| 69 | 22.34 to 22.81 | 0.77 | 0.07 | 0.371 | O 94% |
| 70 | 22.70 to 22.85 | 0.68 | 0.01 | 0.366 | O 99% |
| 71 | 22.72 to 22.94 | 0.68 | 0.02 | 0.364 | O 97% |
| 72 | 22.83 to 23.03 | 0.66 | 0.02 | 0.361 | O 96% |
| 73 | 22.90 to 23.17 | 0.65 | 0.05 | 0.359 | O 93% |
| 74 | 22.92 to 23.52 | 0.79 | 0.07 | 0.351 | O 92% |
| 75 | 23.19 to 23.90 | 0.83 | 0.04 | 0.341 | O 93% |
| 76 | 23.58 to 23.95 | 0.86 | 0.03 | 0.337 | O 93% |
| 77 | 23.75 to 24.14 | 0.91 | 0.04 | 0.333 | O 95% |
| 78 | 23.88 to 24.42 | 0.85 | 0.05 | 0.328 | O 89% |

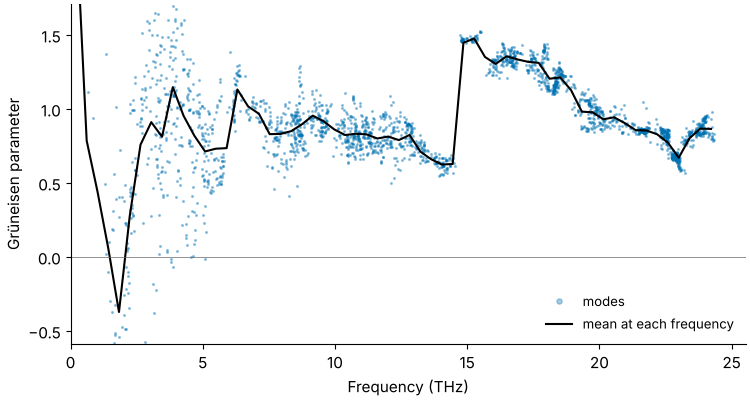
The volume Grüneisen parameters of 2,500 modes of S1 picked at random from the mesh, of which 23 lie outside the plot. A positive one softens as the crystal swells. Modes with a negative one hold 2.5% of the heat capacity at 300 K.

#### Expansion to first order

Warming at a fixed cell builds up a thermal pressure, positive in compression, whose slope with temperature is Σ c·γᵢ/V over the modes, where c is a mode's heat capacity. Letting the cell yield turns that into α = S·Σ c·γ/V. At 300 K, Cv = 2.0144 k per atom and V = 11.347 Å³ per atom, so Cv/V = 2.4510 MPa/K.

| Direction | γ, weighted by heat capacity | Thermal pressure's slope (MPa/K) | α (10⁻⁶/K) |
| --- | --- | --- | --- |
| xx | 1.021 | 2.502 | 4.40 |
| yy | 1.021 | 2.502 | 4.40 |
| zz | 0.602 | 1.475 | 4.71 |
| yz | 0.000 | 0.000 | 0.00 |
| xz | 0.000 | 0.000 | 0.00 |
| xy | 0.000 | 0.000 | 0.00 |

The first three add up to a volume coefficient of 13.5×10⁻⁶/K, and the shears are engineering strains. The tensor's principal values are 4.4, 4.4, 4.7×10⁻⁶/K. Zero-point motion alone swells the static cell by 0.65% in volume. The heat capacity at constant pressure adds T·V·α·C·α, which is 0.0071 k per atom at 300 K.

| T (K) | γ = αBV/Cv | α along a (10⁻⁶/K) | along b | along c | α volume | Volume over the static one (%) | Cp (J/(K mol of atoms)) |
| --- | --- | --- | --- | --- | --- | --- | --- |
| 30 | 0.596 | −0.02 | −0.02 | 0.52 | 0.47 | 0.648 | 0.752 |
| 40 | 0.701 | 0.01 | 0.01 | 1.00 | 1.02 | 0.649 | 1.382 |
| 50 | 0.753 | 0.08 | 0.08 | 1.47 | 1.64 | 0.650 | 2.055 |
| 75 | 0.787 | 0.38 | 0.38 | 2.37 | 3.14 | 0.656 | 3.774 |
| 100 | 0.782 | 0.81 | 0.81 | 2.94 | 4.56 | 0.666 | 5.516 |
| 125 | 0.775 | 1.31 | 1.31 | 3.33 | 5.94 | 0.679 | 7.255 |
| 150 | 0.769 | 1.83 | 1.83 | 3.62 | 7.29 | 0.695 | 8.960 |
| 200 | 0.765 | 2.85 | 2.85 | 4.07 | 9.78 | 0.738 | 12.108 |
| 250 | 0.763 | 3.72 | 3.72 | 4.43 | 11.86 | 0.793 | 14.735 |
| 300 | 0.762 | 4.40 | 4.40 | 4.71 | 13.50 | 0.856 | 16.808 |
| 350 | 0.761 | 4.91 | 4.91 | 4.93 | 14.76 | 0.927 | 18.407 |
| 400 | 0.761 | 5.31 | 5.31 | 5.10 | 15.72 | 1.003 | 19.637 |
| 450 | 0.761 | 5.61 | 5.61 | 5.24 | 16.46 | 1.084 | 20.591 |
| 500 | 0.760 | 5.84 | 5.84 | 5.35 | 17.03 | 1.167 | 21.339 |
| 600 | 0.760 | 6.17 | 6.17 | 5.50 | 17.84 | 1.342 | 22.415 |
| 700 | 0.760 | 6.39 | 6.39 | 5.60 | 18.37 | 1.523 | 23.134 |
| 800 | 0.759 | 6.53 | 6.53 | 5.67 | 18.73 | 1.709 | 23.640 |
| 900 | 0.759 | 6.64 | 6.64 | 5.72 | 18.99 | 1.898 | 24.013 |
| 1000 | 0.759 | 6.71 | 6.71 | 5.75 | 19.18 | 2.089 | 24.299 |

Under 30 K the mesh is too coarse for the few modes that count.

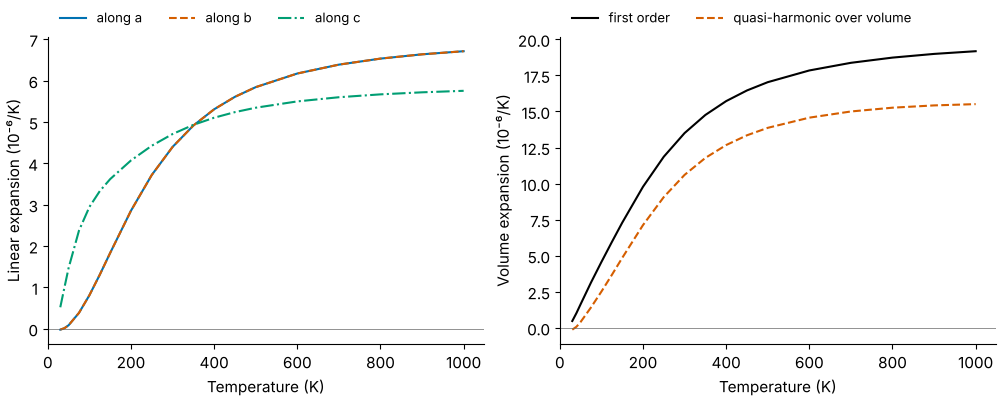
The coefficients of thermal expansion of S1, along the conventional cell's axes to first order (left) and of its volume (right). The quasi-harmonic curve ends where its least free energy leaves the volumes in the fit, or at 1,000 K.

#### The quasi-harmonic approximation over volume

At each of these volumes the cell's shape and the atoms were relaxed in the static potential, and the phonons were calculated again. Energies are in meV per atom, the static one being measured from the static minimum.

| Change (%) | Volume (Å³/atom) | Static energy | Static pressure (GPa) | Lowest mode (THz) | Mean (THz) | Phonons' free energy at 0 K | 300 K | 600 K | 900 K | In the fit |
| --- | --- | --- | --- | --- | --- | --- | --- | --- | --- | --- |
| −3.5 | 10.950 | 6.38 | 5.309 | 0.11i | 13.940 | 86.48 | 66.42 | −2.26 | −105.90 | yes |
| −2.0 | 11.120 | 2.03 | 2.916 | 0.10i | 13.788 | 85.53 | 65.32 | −3.89 | −108.16 | yes |
| −1.0 | 11.234 | 0.50 | 1.419 | 0.14i | 13.685 | 84.90 | 64.51 | −5.12 | −109.90 | yes |
| 0.0 | 11.347 | 0.00 | 0.000 | 0.15i | 13.583 | 84.26 | 63.69 | −6.40 | −111.69 | yes |
| 1.0 | 11.461 | 0.48 | −1.348 | 0.15i | 13.481 | 83.63 | 62.86 | −7.71 | −113.55 | yes |
| 2.0 | 11.574 | 1.89 | −2.624 | 0.16i | 13.387 | 83.05 | 62.13 | −8.82 | −115.12 | yes |
| 3.5 | 11.745 | 5.65 | −4.425 | 0.16i | 13.268 | 82.31 | 61.34 | −9.93 | −116.64 | yes |
| 5.0 | 11.915 | 11.25 | −6.100 | 0.17i | 13.131 | 81.46 | 60.22 | −11.71 | −119.16 | yes |
| 7.0 | 12.142 | 21.35 | −8.129 | 0.18i | 12.937 | 80.25 | 58.43 | −14.66 | −123.38 | no |
| 9.5 | 12.425 | 37.77 | −10.361 | 0.21i | 12.701 | 78.79 | 56.13 | −18.51 | −128.93 | no |

Modes that are imaginary or under 0.1 THz are left out of the sums, and take their entropy with them. So the fit uses the longest run of volumes round the static one in which a real lowest mode keeps a third of its frequency, the share that is left out changes by under 0.05%, the cell relaxed, and the results lie on smooth curves.

The static energy is fitted by a third-order Birch–Murnaghan curve, which gives the calculated pressures within 0.01 GPa, and the phonons' free energy by a parabola, which misses it at 300 K by at most 0.133 meV per atom. Their sum F is least at the equilibrium volume. There B = V·∂²F/∂V², α = (∂s/∂V)/B with s the entropy, and Cp = Cv + T·V·B·α².

| T (K) | Volume (Å³/atom) | B (GPa) | α volume (10⁻⁶/K) | The same to first order | Cp (J/(K mol of atoms)) |
| --- | --- | --- | --- | --- | --- |
| 0 | 11.4174 | 137.5 | 0.0 | 0.0 | 0.000 |
| 50 | 11.4174 | 137.5 | 0.4 | 1.6 | 2.066 |
| 75 | 11.4176 | 137.5 | 1.4 | 3.1 | 3.794 |
| 100 | 11.4183 | 137.5 | 2.5 | 4.6 | 5.543 |
| 125 | 11.4191 | 137.6 | 3.7 | 5.9 | 7.289 |
| 150 | 11.4203 | 137.6 | 4.8 | 7.3 | 9.000 |
| 200 | 11.4239 | 137.6 | 7.1 | 9.8 | 12.154 |
| 250 | 11.4285 | 137.6 | 9.1 | 11.9 | 14.777 |
| 300 | 11.4340 | 137.6 | 10.6 | 13.5 | 16.841 |
| 350 | 11.4405 | 137.6 | 11.8 | 14.8 | 18.427 |
| 400 | 11.4475 | 137.6 | 12.7 | 15.7 | 19.643 |
| 450 | 11.4550 | 137.5 | 13.3 | 16.5 | 20.581 |
| 500 | 11.4627 | 137.5 | 13.9 | 17.0 | 21.315 |
| 600 | 11.4791 | 137.4 | 14.6 | 17.8 | 22.361 |
| 700 | 11.4960 | 137.4 | 15.0 | 18.4 | 23.051 |
| 800 | 11.5136 | 137.3 | 15.3 | 18.7 | 23.530 |
| 900 | 11.5312 | 137.2 | 15.4 | 19.0 | 23.876 |
| 1000 | 11.5490 | 137.2 | 15.5 | 19.2 | 24.135 |

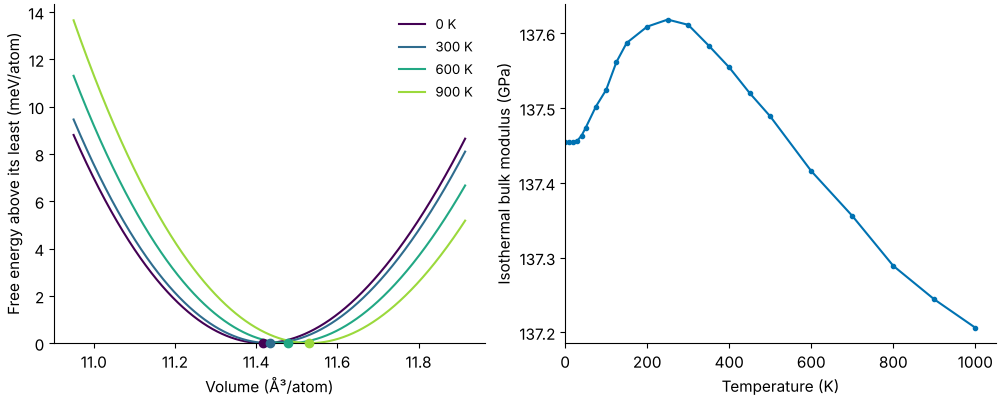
The fitted quasi-harmonic free energy of S1 against volume, each curve measured from its own lowest value, with a dot on each minimum that lies inside the range (left). The bulk modulus is the curvature at the minimum (right).

#### Error bars

The first-order calculation was repeated with a supercell of 182 atoms, a mesh of 6×6×6 and strains of ±1.0%. Its lowest mode is 0.37 THz. At 300 K the two runs give the following.

| Run | α along a (10⁻⁶/K) | along b | along c | α volume | γ = αBV/Cv | Static B (GPa) | Cp (J/(K mol of atoms)) | Entropy (J/(K mol of atoms)) |
| --- | --- | --- | --- | --- | --- | --- | --- | --- |
| Main | 4.40 | 4.40 | 4.71 | 13.50 | 0.76 | 138.34 | 16.81 | 15.19 |
| Repeated | 4.08 | 4.08 | 4.79 | 12.95 | 0.73 | 138.27 | 16.81 | 15.25 |

The fit over volume was repeated without an outer volume.

| Fit | B (GPa) | α volume (10⁻⁶/K) |
| --- | --- | --- |
| All volumes | 137.61 | 10.60 |
| Without the largest | 138.62 | 10.23 |

The potential was tested against r²SCAN+rVV10 in a cell of 26 atoms of S1, at rest and with every atom moved at random by about 0.06 Å along each axis, one way and then the opposite way. The part of the forces that changes sign is harmonic, and the part that keeps its sign is anharmonic.

| Part | DFT's rms force (eV/Å) | The potential's over DFT's, by least squares | Rms miss |
| --- | --- | --- | --- |
| Harmonic | 1.8792 | 1.03 | 4% |
| Anharmonic | 0.3987 | 1.06 | 7% |

Scaling each set of constants to match DFT gives a further row. The expansion goes as the cubic constants over the square of the harmonic ones, γ as their plain ratio, B as the harmonic ones, and the entropy as −1.5R times their logarithm.

| Value | Source | Arithmetic | Change |
| --- | --- | --- | --- |
| Volume expansion, first order (10⁻⁶/K) | supercell, mesh and strain | 12.95 − 13.50 | −0.55 |
| Volume expansion, first order (10⁻⁶/K) | the two theories | 10.60 − 13.50 | −2.90 |
| Volume expansion, first order (10⁻⁶/K) | the potential against DFT | 13.50 × (1.03²/1.06 − 1) | 0.01 |
| Volume expansion, quasi-harmonic over volume (10⁻⁶/K) | the two theories | 13.50 − 10.60 | 2.90 |
| Volume expansion, quasi-harmonic over volume (10⁻⁶/K) | the fit's range | 10.23 − 10.60 | −0.37 |
| Volume expansion, quasi-harmonic over volume (10⁻⁶/K) | the potential against DFT | 10.60 × (1.03²/1.06 − 1) | 0.01 |
| Grüneisen parameter, αBV/Cv | supercell, mesh and strain | 0.73 − 0.76 | −0.03 |
| Grüneisen parameter, αBV/Cv | the two theories | −2.90 × 0.0564, which is BV/Cv in 10⁶ K | −0.16 |
| Grüneisen parameter, αBV/Cv | the potential against DFT | 0.76 × (1.03/1.06 − 1) | −0.02 |
| Cp (J/(K mol of atoms)) | supercell, mesh and strain | 16.81 − 16.81 | 0.00 |
| Cp (J/(K mol of atoms)) | the expansion's bar | 2 × 2.95/13.50 × 0.06, which is Cp − Cv | 0.03 |
| Vibrational entropy (J/(K mol of atoms)) | supercell, mesh and strain | 15.25 − 15.19 | 0.06 |
| Vibrational entropy (J/(K mol of atoms)) | the potential against DFT | 1.5R × ln 1.03 | 0.37 |
| Static bulk modulus (GPa) | supercell, mesh and strain | 138.27 − 138.34 | −0.07 |
| Static bulk modulus (GPa) | the potential against DFT | 138.34 × (1/1.03 − 1) | −4.03 |
| Bulk modulus, quasi-harmonic over volume (GPa) | the fit's range | 138.62 − 137.61 | 1.01 |
| Bulk modulus, quasi-harmonic over volume (GPa) | the potential against DFT | 137.61 × (1/1.03 − 1) | −4.01 |

A value's bar is the root of the sum of the squares of its changes, and at least one in the last place that is printed.

### The polymorph's values

| At 300 K | Value | Error bar | The bar covers |
| --- | --- | --- | --- |
| Volume expansion, first order (10⁻⁶/K) | 13.5 | ±3.0 | supercell, mesh and strain; the two theories; the potential against DFT |
| Volume expansion, quasi-harmonic over volume (10⁻⁶/K) | 10.6 | ±2.9 | the two theories; the fit's range; the potential against DFT |
| Grüneisen parameter, αBV/Cv | 0.76 | ±0.16 | supercell, mesh and strain; the two theories; the potential against DFT |
| Cp (J/(K mol of atoms)) | 16.81 | ±0.03 | supercell, mesh and strain; the expansion's bar |
| Vibrational entropy (J/(K mol of atoms)) | 15.19 | ±0.37 | supercell, mesh and strain; the potential against DFT |
| Static bulk modulus (GPa) | 138.3 | ±4.0 | supercell, mesh and strain; the potential against DFT |
| Bulk modulus, quasi-harmonic over volume (GPa) | 137.6 | ±4.1 | the fit's range; the potential against DFT |
| Cp (J/(g K)) | 0.408 | ±0.001 | supercell, mesh and strain; the expansion's bar |
| Debye temperature of the hot limit, from the mean square frequency (K) | 943 | not calculated | nothing |

The linear expansion of S1 at 300 K, to first order and in 10⁻⁶/K, is:

| Run | Along a | Along b | Along c | Least principal value | Middle | Greatest |
| --- | --- | --- | --- | --- | --- | --- |
| Main | 4.4 | 4.4 | 4.7 | 4.4 | 4.4 | 4.7 |
| Repeated with other settings | 4.1 | 4.1 | 4.8 | 4.1 | 4.1 | 4.8 |

No bar covers anharmonicity beyond the quasi-harmonic level or the functional's error. The test against DFT enters only as overall ratios of the forces in a fixed cell, and strains nothing, so the potential's error can be far over these bars, most of all in the bulk modulus. Even at 100 K the two routes give 4.6 and 2.5 × 10⁻⁶/K for S1, so their difference may be partly numerical. With the force constants interpolated between the supercell's own wave vectors, S1 has imaginary modes down to 0.16i THz, which are left out of any sum that meets them. At q = (0, 0, −1/4) in the conventional cell's reciprocal axes, interpolation gives 0.16i THz, and a supercell that holds that wave vector gives 0.51 THz. So that mode is an artefact of the interpolation. No separate long-range electric term is added to the phonons, so the splitting of longitudinal from transverse optical modes is missing at Γ and rough near it. Values above room temperature assume that the phase survives.

## Thermal conductivity of the lattice of polymorph S1

The phonons here are calculated in the learned interatomic potential that was used for the structure search.

Phonons carry heat in two ways. Each mode travels as a particle until it is scattered, which gives κ = Σ c·v·v·τ/V from its heat capacity c, group velocity v and lifetime τ. Where branches lie closer together than their widths, heat also passes between them like a wave. That second part, the coherence, comes from the terms of the Green–Kubo formula that join two different branches at one wave vector, each weighted by a Lorentzian of their difference in frequency with the sum of their widths. It is negligible in simple crystals, but its share grows with temperature, and it can dominate in large or soft cells. Both need the modes' widths, and so the cubic part of the energy.

### Polymorph S1

The structure (26 atoms in the primitive cell) is at rest in the potential, and its harmonic constants come from a supercell of 546 atoms.

#### How anharmonic it is

Six supercells were drawn at each temperature from the harmonic phonons' own distribution of displacements, with zero-point motion and without modes under 0.3 THz. The measure is the rms of the force that the harmonic constants miss, over the rms of the whole force. Perturbation theory is taken here to be rough where that passes 0.4.

| T (K) | All atoms | O | As | Er |
| --- | --- | --- | --- | --- |
| 100 | 0.168 | 0.163 | 0.175 | 0.170 |
| 300 | 0.187 | 0.181 | 0.193 | 0.211 |
| 600 | 0.241 | 0.235 | 0.247 | 0.276 |

#### Third-order force constants

Each atom of the primitive cell was moved by ±0.03 Å along each axis, together with each atom within 4.70 Å of it, in a supercell of 182 atoms. That took 34,632 supercells. From the force F on a third atom, Φ = −[F(+,+) − F(+,−) − F(−,+) + F(−,−)]/(4h²), where h is the step. The constants were kept for the 16,982 ordered sets of three atoms, the first in the primitive cell, that all lie within that range of one another. They should not depend on the order of the three, and averaging over the orders changed them by 0.82%. They should also sum to zero over any one atom, since moving the whole crystal costs nothing. The cut-off breaks that rule slightly, and restoring it changed them by 1.41%.

#### Widths

A mode decays into two others, or merges with one, at a rate given by the golden rule, and its width is that rate over 2π. The sum runs over a mesh of 225 wave vectors, of which 33 are distinct, with tetrahedra for the conservation of energy. Natural isotopes add a width that doesn't depend on temperature. Widths here are full widths in THz, and a lifetime is τ = 1/(2π × width). These are the optical modes at Γ. The rule fails for a mode that is wider than its frequency, and overstates the isotopes' width in a flat branch. Modes within 0.005 THz, as those are that symmetry makes equal, share their mean width. No separate long-range electric term is added to the phonons, so the splitting of longitudinal from transverse optical modes is missing at Γ and rough near it.

| Mode | THz | Width at 100 K | 300 K | 600 K | From isotopes | Lifetime at 300 K (ps) |
| --- | --- | --- | --- | --- | --- | --- |
| 4 | 2.88 | 0.0061 | 0.0288 | 0.0647 | 0.0003 | 5.48 |
| 5 | 2.89 | 0.0061 | 0.0290 | 0.0647 | 0.0003 | 5.43 |
| 6 | 3.76 | 0.0108 | 0.0468 | 0.1032 | 0.0003 | 3.38 |
| 7 | 3.76 | 0.0073 | 0.0340 | 0.0762 | 0.0003 | 4.63 |
| 8 | 3.92 | 0.0069 | 0.0297 | 0.0630 | 0.0011 | 5.18 |
| 9 | 4.65 | 0.0114 | 0.0500 | 0.1064 | 0.0001 | 3.17 |
| 10 | 4.78 | 0.0108 | 0.0453 | 0.0997 | 0.0000 | 3.51 |
| 11 | 4.78 | 0.0108 | 0.0453 | 0.0997 | 0.0000 | 3.51 |
| 12 | 5.02 | 0.0032 | 0.0280 | 0.0706 | 0.0000 | 5.69 |
| 13 | 5.04 | 0.0137 | 0.0512 | 0.1119 | 0.0000 | 3.10 |
| 14 | 5.04 | 0.0137 | 0.0512 | 0.1119 | 0.0000 | 3.10 |
| 15 | 5.06 | 0.0017 | 0.0103 | 0.0250 | 0.0000 | 15.5 |
| 16 | 6.05 | 0.0042 | 0.0433 | 0.1191 | 0.0000 | 3.68 |
| 17 | 7.16 | 0.0180 | 0.0802 | 0.1802 | 0.0001 | 1.98 |
| 18 | 7.16 | 0.0180 | 0.0802 | 0.1802 | 0.0001 | 1.98 |
| 19 | 7.56 | 0.0148 | 0.0718 | 0.1761 | 0.0002 | 2.21 |
| 20 | 7.56 | 0.0148 | 0.0718 | 0.1761 | 0.0002 | 2.21 |
| 21 | 8.67 | 0.0224 | 0.1026 | 0.2309 | 0.0009 | 1.54 |
| 22 | 8.67 | 0.0224 | 0.1026 | 0.2309 | 0.0009 | 1.54 |
| 23 | 8.68 | 0.0203 | 0.0817 | 0.1823 | 0.0009 | 1.93 |
| 24 | 8.68 | 0.0203 | 0.0817 | 0.1823 | 0.0009 | 1.93 |
| 25 | 8.77 | 0.0405 | 0.1299 | 0.2717 | 0.0005 | 1.22 |
| 26 | 8.77 | 0.0405 | 0.1299 | 0.2717 | 0.0005 | 1.22 |
| 27 | 9.77 | 0.0159 | 0.0692 | 0.1557 | 0.0003 | 2.29 |
| 28 | 10.45 | 0.0133 | 0.0572 | 0.1303 | 0.0025 | 2.66 |
| 29 | 10.45 | 0.0133 | 0.0572 | 0.1303 | 0.0025 | 2.66 |
| 30 | 10.76 | 0.0190 | 0.1000 | 0.2312 | 0.0011 | 1.57 |
| 31 | 10.76 | 0.0190 | 0.1000 | 0.2312 | 0.0011 | 1.57 |
| 32 | 11.56 | 0.0163 | 0.0882 | 0.2057 | 0.0002 | 1.80 |
| 33 | 11.56 | 0.0163 | 0.0882 | 0.2057 | 0.0002 | 1.80 |
| 34 | 11.73 | 0.0248 | 0.0821 | 0.1749 | 0.0002 | 1.93 |
| 35 | 12.02 | 0.0174 | 0.0584 | 0.1283 | 0.0006 | 2.70 |
| 36 | 12.11 | 0.0137 | 0.0598 | 0.1339 | 0.0007 | 2.63 |
| 37 | 12.11 | 0.0137 | 0.0598 | 0.1339 | 0.0007 | 2.63 |
| 38 | 12.21 | 0.0209 | 0.0659 | 0.1398 | 0.0007 | 2.39 |
| 39 | 12.71 | 0.0316 | 0.1237 | 0.2675 | 0.0000 | 1.29 |
| 40 | 12.71 | 0.0316 | 0.1237 | 0.2675 | 0.0000 | 1.29 |
| 41 | 14.58 | 0.0273 | 0.0811 | 0.1721 | 0.0002 | 1.96 |
| 42 | 14.66 | 0.0289 | 0.0908 | 0.1934 | 0.0001 | 1.75 |
| 43 | 14.75 | 0.0696 | 0.2615 | 0.5724 | 0.0030 | 0.602 |
| 44 | 14.84 | 0.0777 | 0.3017 | 0.6701 | 0.0014 | 0.525 |
| 45 | 16.19 | 0.0822 | 0.2006 | 0.4023 | 0.0005 | 0.791 |
| 46 | 16.19 | 0.0822 | 0.2006 | 0.4023 | 0.0005 | 0.791 |
| 47 | 16.27 | 0.0577 | 0.1835 | 0.3816 | 0.0023 | 0.857 |
| 48 | 16.43 | 0.1002 | 0.2677 | 0.5453 | 0.0009 | 0.592 |
| 49 | 16.43 | 0.1002 | 0.2677 | 0.5453 | 0.0009 | 0.592 |
| 50 | 17.77 | 0.0836 | 0.2444 | 0.5088 | 0.0011 | 0.648 |
| 51 | 17.88 | 0.1344 | 0.3010 | 0.5896 | 0.0036 | 0.523 |
| 52 | 17.88 | 0.1344 | 0.3010 | 0.5896 | 0.0036 | 0.523 |
| 53 | 18.35 | 0.0806 | 0.2077 | 0.4185 | 0.0094 | 0.733 |
| 54 | 18.35 | 0.0806 | 0.2077 | 0.4185 | 0.0094 | 0.733 |
| 55 | 18.47 | 0.0593 | 0.1494 | 0.2980 | 0.0036 | 1.04 |
| 56 | 18.47 | 0.0593 | 0.1494 | 0.2980 | 0.0036 | 1.04 |
| 57 | 19.00 | 0.1558 | 0.3194 | 0.6077 | 0.0005 | 0.497 |
| 58 | 19.23 | 0.0972 | 0.2300 | 0.4509 | 0.0011 | 0.689 |
| 59 | 19.76 | 0.1208 | 0.2558 | 0.4898 | 0.0034 | 0.614 |
| 60 | 19.76 | 0.1208 | 0.2558 | 0.4898 | 0.0034 | 0.614 |
| 61 | 20.25 | 0.1029 | 0.2010 | 0.3775 | 0.0010 | 0.788 |
| 62 | 20.25 | 0.1029 | 0.2010 | 0.3775 | 0.0010 | 0.788 |
| 63 | 21.44 | 0.0574 | 0.1174 | 0.2219 | 0.0027 | 1.32 |
| 64 | 21.45 | 0.1539 | 0.2920 | 0.5421 | 0.0021 | 0.541 |
| 65 | 21.45 | 0.1539 | 0.2920 | 0.5421 | 0.0021 | 0.541 |
| 66 | 21.80 | 0.1681 | 0.3089 | 0.5666 | 0.0016 | 0.513 |
| 67 | 22.30 | 0.1177 | 0.1971 | 0.3519 | 0.0046 | 0.789 |
| 68 | 22.30 | 0.1177 | 0.1971 | 0.3519 | 0.0046 | 0.789 |
| 69 | 22.34 | 0.1356 | 0.2342 | 0.4206 | 0.0159 | 0.636 |
| 70 | 22.74 | 0.1277 | 0.2136 | 0.3804 | 0.0170 | 0.690 |
| 71 | 22.74 | 0.1277 | 0.2136 | 0.3804 | 0.0170 | 0.690 |
| 72 | 22.81 | 0.1011 | 0.1666 | 0.2955 | 0.0348 | 0.790 |
| 73 | 22.91 | 0.2626 | 0.4142 | 0.7261 | 0.0193 | 0.367 |
| 74 | 22.91 | 0.2626 | 0.4142 | 0.7261 | 0.0193 | 0.367 |
| 75 | 23.47 | 0.1397 | 0.2354 | 0.4187 | 0.0025 | 0.669 |
| 76 | 23.52 | 0.2232 | 0.3645 | 0.6431 | 0.0011 | 0.435 |
| 77 | 23.88 | 0.1764 | 0.2894 | 0.5107 | 0.0100 | 0.531 |
| 78 | 23.88 | 0.1764 | 0.2894 | 0.5107 | 0.0100 | 0.531 |

Over the whole mesh at 300 K, with the branches numbered by frequency and the means weighted by heat capacity:

| Branch | Mean THz | Heat capacity (kJ/(m³ K)) | Mean speed (km/s) | Mean width (THz) | Particle conductivity (mW/(m K)) |
| --- | --- | --- | --- | --- | --- |
| 1 | 1.66 | 45.9 | 1.819 | 0.0203 | 1017.9 |
| 2 | 2.00 | 46.2 | 2.083 | 0.0186 | 1139.8 |
| 3 | 2.40 | 46.0 | 1.586 | 0.0199 | 1463.6 |
| 4 | 2.76 | 46.0 | 1.209 | 0.0229 | 272.0 |
| 5 | 3.04 | 45.9 | 1.391 | 0.0209 | 347.3 |
| 6 | 3.35 | 45.7 | 1.062 | 0.0262 | 183.6 |
| 7 | 3.59 | 45.5 | 1.269 | 0.0292 | 208.7 |
| 8 | 3.81 | 45.4 | 1.437 | 0.0315 | 235.4 |
| 9 | 4.01 | 45.2 | 0.986 | 0.0332 | 128.6 |
| 10 | 4.34 | 45.0 | 1.024 | 0.0418 | 87.4 |
| 11 | 4.56 | 44.8 | 0.933 | 0.0440 | 85.3 |
| 12 | 4.86 | 44.5 | 1.335 | 0.0487 | 123.5 |
| 13 | 5.11 | 44.3 | 0.894 | 0.0478 | 51.3 |
| 14 | 5.40 | 44.0 | 1.024 | 0.0553 | 54.2 |
| 15 | 5.73 | 43.7 | 1.068 | 0.0537 | 99.7 |
| 16 | 6.18 | 43.2 | 0.812 | 0.0697 | 42.7 |
| 17 | 6.66 | 42.6 | 1.564 | 0.0765 | 123.9 |
| 18 | 7.37 | 41.7 | 1.569 | 0.0745 | 116.9 |
| 19 | 7.79 | 41.2 | 0.771 | 0.0754 | 20.5 |
| 20 | 8.04 | 40.8 | 0.768 | 0.0854 | 19.4 |
| 21 | 8.36 | 40.4 | 0.512 | 0.0822 | 8.0 |
| 22 | 8.52 | 40.2 | 0.600 | 0.0779 | 12.0 |
| 23 | 8.64 | 40.0 | 0.403 | 0.0849 | 6.4 |
| 24 | 8.81 | 39.8 | 0.429 | 0.0765 | 6.7 |
| 25 | 9.17 | 39.2 | 1.024 | 0.0972 | 25.7 |
| 26 | 9.39 | 38.9 | 0.709 | 0.0762 | 18.5 |
| 27 | 9.66 | 38.5 | 0.525 | 0.0735 | 9.3 |
| 28 | 10.24 | 37.6 | 0.871 | 0.0923 | 19.3 |
| 29 | 10.47 | 37.2 | 0.581 | 0.0841 | 10.0 |
| 30 | 10.69 | 36.9 | 0.962 | 0.0868 | 29.4 |
| 31 | 10.82 | 36.7 | 1.191 | 0.0833 | 39.2 |
| 32 | 11.09 | 36.2 | 0.774 | 0.0883 | 15.1 |
| 33 | 11.27 | 35.9 | 0.688 | 0.0777 | 14.0 |
| 34 | 11.48 | 35.6 | 1.128 | 0.0708 | 37.7 |
| 35 | 11.88 | 34.9 | 1.433 | 0.0860 | 64.0 |
| 36 | 12.10 | 34.6 | 1.405 | 0.0907 | 55.2 |
| 37 | 12.57 | 33.8 | 0.994 | 0.0926 | 26.3 |
| 38 | 12.76 | 33.4 | 1.463 | 0.0985 | 53.2 |
| 39 | 13.13 | 32.8 | 1.450 | 0.0937 | 49.7 |
| 40 | 13.30 | 32.5 | 1.700 | 0.1017 | 62.8 |
| 41 | 13.97 | 31.4 | 0.976 | 0.1226 | 15.9 |
| 42 | 14.20 | 31.0 | 1.020 | 0.1256 | 15.1 |
| 43 | 14.80 | 29.9 | 0.119 | 0.3218 | 0.1 |
| 44 | 15.19 | 29.2 | 0.981 | 0.2265 | 7.4 |
| 45 | 15.98 | 27.9 | 0.576 | 0.2183 | 2.9 |
| 46 | 16.29 | 27.3 | 1.114 | 0.2272 | 10.1 |
| 47 | 16.58 | 26.8 | 0.636 | 0.2314 | 3.6 |
| 48 | 16.75 | 26.6 | 0.864 | 0.2662 | 5.3 |
| 49 | 17.36 | 25.5 | 0.874 | 0.2188 | 7.6 |
| 50 | 17.60 | 25.1 | 0.720 | 0.2313 | 4.0 |
| 51 | 17.88 | 24.7 | 0.372 | 0.2341 | 1.2 |
| 52 | 18.04 | 24.4 | 0.708 | 0.2571 | 5.2 |
| 53 | 18.28 | 24.0 | 0.272 | 0.2154 | 0.5 |
| 54 | 18.35 | 23.9 | 0.256 | 0.2281 | 0.5 |
| 55 | 18.51 | 23.6 | 0.368 | 0.2171 | 1.0 |
| 56 | 18.70 | 23.3 | 1.080 | 0.2142 | 10.1 |
| 57 | 19.25 | 22.4 | 1.011 | 0.2611 | 5.6 |
| 58 | 19.52 | 22.0 | 0.764 | 0.2491 | 3.2 |
| 59 | 19.69 | 21.7 | 0.704 | 0.2446 | 3.0 |
| 60 | 19.87 | 21.4 | 0.752 | 0.2548 | 3.0 |
| 61 | 20.10 | 21.1 | 1.140 | 0.2447 | 7.2 |
| 62 | 20.56 | 20.4 | 1.863 | 0.2474 | 18.7 |
| 63 | 21.34 | 19.2 | 1.274 | 0.2641 | 8.7 |
| 64 | 21.65 | 18.7 | 0.408 | 0.2186 | 1.2 |
| 65 | 21.74 | 18.6 | 0.641 | 0.2675 | 2.2 |
| 66 | 22.25 | 17.9 | 0.726 | 0.2309 | 4.3 |
| 67 | 22.42 | 17.6 | 0.441 | 0.2304 | 1.4 |
| 68 | 22.53 | 17.5 | 0.451 | 0.2472 | 1.8 |
| 69 | 22.62 | 17.4 | 0.466 | 0.2335 | 1.1 |
| 70 | 22.78 | 17.1 | 0.151 | 0.2849 | 0.1 |
| 71 | 22.86 | 17.0 | 0.260 | 0.3704 | 0.3 |
| 72 | 22.94 | 16.9 | 0.241 | 0.3623 | 0.2 |
| 73 | 23.01 | 16.8 | 0.330 | 0.2566 | 0.8 |
| 74 | 23.28 | 16.4 | 0.789 | 0.2704 | 3.2 |
| 75 | 23.63 | 16.0 | 0.789 | 0.2989 | 3.3 |
| 76 | 23.77 | 15.8 | 0.495 | 0.3149 | 0.8 |
| 77 | 23.94 | 15.6 | 0.458 | 0.3541 | 0.6 |
| 78 | 24.11 | 15.4 | 0.685 | 0.3686 | 1.5 |

The heat capacity comes to 2.45 MJ/(m³ K), and the last column to 6.55 W/(m K). The mean mode moves at 0.96 km/s and has a width of 0.12 THz, against a mean spacing between branches of 24.42/78 = 0.31 THz. Weighted by the particle conductivity, the median speed is 3.21 km/s, the median lifetime 9.8 ps and the median mean free path 24 nm.

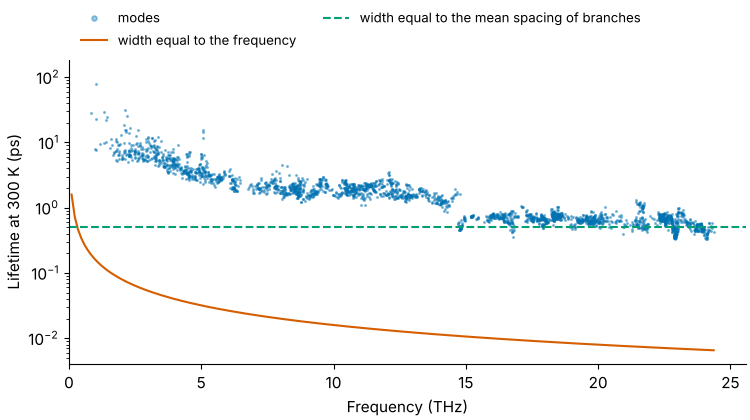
The lifetimes at 300 K of 2,500 modes of S1, picked at random from the mesh's distinct wave vectors. Modes below the dashed line overlap their neighbours, as do some above it where branches crowd. Below the solid line a mode would hardly oscillate, and none of those drawn lies there.

#### The conductivity

Conductivities are in W/(m K). x, y and z are the Cartesian axes in which the conventional cell's unit vectors are a = (1.000, 0.000, 0.000), b = (−0.500, 0.866, 0.000), c = (0.000, 0.000, 1.000).

| T (K) | xx | yy | zz | yz | xz | xy | Mean as particles | Mean between branches | Mean in total | Width ÷ frequency, capped at 100%, mean by heat capacity |
| --- | --- | --- | --- | --- | --- | --- | --- | --- | --- | --- |
| 50 | 53.355 | 53.355 | 39.861 | 0.000 | 0.000 | 0.000 | 48.831 | 0.026 | 48.857 | 0.1% |
| 100 | 25.394 | 25.394 | 15.192 | 0.000 | 0.000 | 0.000 | 21.870 | 0.124 | 21.993 | 0.2% |
| 150 | 16.784 | 16.784 | 9.230 | 0.000 | 0.000 | 0.000 | 14.006 | 0.260 | 14.266 | 0.4% |
| 200 | 12.576 | 12.576 | 6.618 | 0.000 | 0.000 | 0.000 | 10.198 | 0.392 | 10.590 | 0.6% |
| 300 | 8.556 | 8.556 | 4.296 | 0.000 | 0.000 | 0.000 | 6.547 | 0.589 | 7.136 | 1.0% |
| 400 | 6.667 | 6.667 | 3.255 | 0.000 | 0.000 | 0.000 | 4.818 | 0.711 | 5.529 | 1.4% |
| 500 | 5.574 | 5.574 | 2.668 | 0.000 | 0.000 | 0.000 | 3.816 | 0.789 | 4.606 | 1.8% |
| 600 | 4.861 | 4.861 | 2.291 | 0.000 | 0.000 | 0.000 | 3.162 | 0.842 | 4.004 | 2.2% |
| 750 | 4.155 | 4.155 | 1.924 | 0.000 | 0.000 | 0.000 | 2.518 | 0.893 | 3.411 | 2.7% |
| 900 | 3.686 | 3.686 | 1.686 | 0.000 | 0.000 | 0.000 | 2.093 | 0.926 | 3.019 | 3.3% |

At 300 K the principal values are 4.30, 8.56 and 8.56, and the terms between branches give 8% of the mean. From 300 to 600 K the mean goes as T to the power −0.83, where particles with a classical heat capacity would give −1. The value at 50 K hangs on few modes, and is the least sure.

With the heat capacity C, the mean conductivity gives the diffusivity κ/C, which sets how fast a change of temperature spreads, and the effusivity √(κC), which sets how much heat a surface takes up.

| T (K) | κ (W/(m K)) | C (MJ/(m³ K)) | Diffusivity (mm²/s) | Effusivity (W √s/(m² K)) |
| --- | --- | --- | --- | --- |
| 100 | 22.0 | 0.806 | 27.3 | 4210 |
| 300 | 7.14 | 2.45 | 2.91 | 4180 |
| 600 | 4.00 | 3.25 | 1.23 | 3610 |

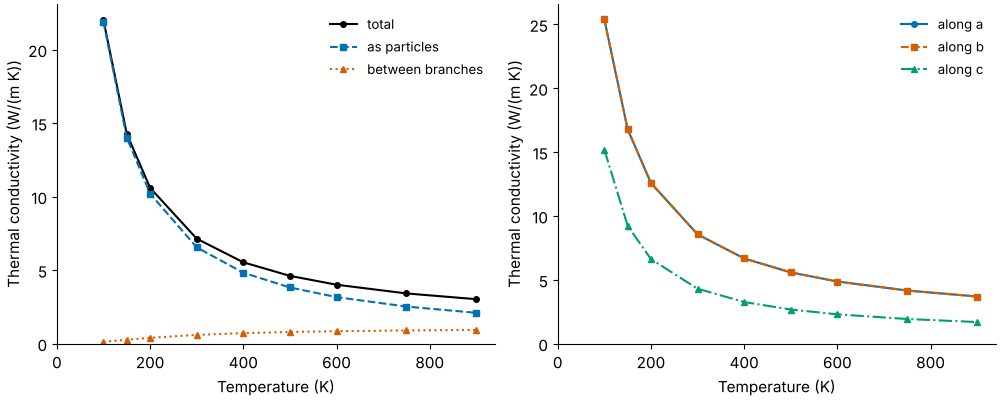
The lattice's thermal conductivity of S1, from the first run (on a mesh, with Lorentzian lines), as the mean over directions with its two parts (left), and in total along the conventional cell's axes (right).

#### Which phonons carry it

| Frequency (THz) | Particle conductivity at 300 K (mW/(m K)) |
| --- | --- |
| 0.00 to 1.22 | 940.5 |
| 1.22 to 2.44 | 2539.9 |
| 2.44 to 3.66 | 1112.7 |
| 3.66 to 4.87 | 641.1 |
| 4.87 to 6.09 | 284.6 |
| 6.09 to 7.31 | 241.4 |
| 7.31 to 8.53 | 77.2 |
| 8.53 to 9.75 | 70.2 |
| 9.75 to 10.97 | 101.1 |
| 10.97 to 12.19 | 173.7 |
| 12.19 to 13.40 | 178.2 |
| 13.40 to 14.62 | 54.3 |
| 14.62 to 15.84 | 7.7 |
| 15.84 to 17.06 | 21.9 |
| 17.06 to 18.28 | 17.9 |
| 18.28 to 19.50 | 18.3 |
| 19.50 to 20.72 | 29.6 |
| 20.72 to 21.94 | 17.3 |
| 21.94 to 23.15 | 10.8 |
| 23.15 to 24.37 | 8.2 |

| Mean free path up to (nm) | Share of the particle conductivity |
| --- | --- |
| 0.48 | 0.3% |
| 0.96 | 1.3% |
| 1.9 | 4.5% |
| 3.9 | 12.2% |
| 7.7 | 22.7% |
| 15 | 37.7% |
| 31 | 52.7% |
| 62 | 62.4% |
| 124 | 86.2% |
| 247 | 96.2% |

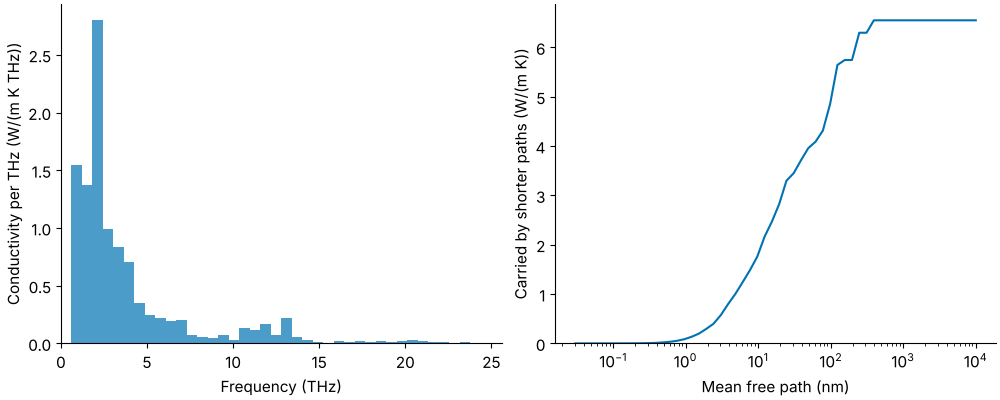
Which phonons of S1 carry the particle part of the conductivity at 300 K, by frequency (left) and accumulated over mean free path (right). Half of it comes from under 2.3 THz, and half from paths shorter than 24 nm.

Walls a distance L apart add a rate of about v/L to each mode. This is the mean conductivity with them, taking the terms between branches as unchanged, beside that of an isotopically pure crystal.

| T (K) | Large crystal | L = 10 nm | L = 30 nm | L = 100 nm | L = 1,000 nm | No isotopes |
| --- | --- | --- | --- | --- | --- | --- |
| 100 | 22.0 | 2.33 | 4.81 | 8.90 | 17.5 | 22.5 |
| 300 | 7.14 | 2.78 | 3.95 | 5.23 | 6.76 | 7.17 |
| 600 | 4.00 | 2.35 | 2.92 | 3.44 | 3.92 | 4.01 |

#### Convergence

At 300 K, as means over directions in W/(m K):

| Run | Wave vectors | Range of the constants (Å) | As particles | Between branches | Total |
| --- | --- | --- | --- | --- | --- |
| Main | 225 | 4.70 | 6.547 | 0.589 | 7.136 |
| Coarser mesh | 96 | 4.70 | 5.299 | 0.651 | 5.950 |
| Coarser mesh and shorter range | 96 | 3.80 | 4.833 | 0.656 | 5.489 |

The bar below also uses the test against r²SCAN+rVV10 that was made for the thermal expansion, in which the potential's harmonic forces were 1.03 times DFT's, and its anharmonic ones 1.06 times.

The runs' differences give an error bar on the mean at 300 K. Where the finer mesh gives more, what a mesh misses is taken to go as its spacing. The particle part goes as the harmonic constants to the power 3.5, over the square of the cubic ones, and the coherence roughly as the root of the harmonic ones. Scaling each set to match DFT's forces gives the last two rows.

| Source | Arithmetic | Change (W/(m K)) |
| --- | --- | --- |
| Mesh, carried on to an endless one | (7.136 − 5.950)/(∛(225/96) − 1) | 3.612 |
| Range of the constants | 5.489 − 5.950 | −0.461 |
| The potential against DFT, in the particle part | 6.547 × (1.06²/1.03^3.5 − 1) | 0.086 |
| The potential against DFT, in the coherence | 0.589 × (1/√1.03 − 1) | −0.009 |

The root of the sum of their squares is 3.642 W/(m K).

A finite mesh misses the longest sound waves, and relaxation times treat collisions that keep the crystal momentum as if they resisted the flow. Both tend to make the value too low, and leaving out four-phonon scattering and defects makes it too high.

### The polymorph's values

At 300 K the mean is 7 ± 4 W/(m K). That bar is the mean's alone, and covers the mesh and the range of the third-order constants, and the potential's difference from DFT. It doesn't cover the harmonic supercell's size, four-phonon scattering, the shift of frequencies with temperature or defects, which may matter more.

At 300 K S1 conducts 8.56, 8.56 and 4.30 W/(m K) along its conventional axes a, b and c. Half of its particle part comes from mean free paths under 24 nm, and grains of 30 nm would bring the mean down to 3.95 W/(m K).

In S1 a coarser mesh changes the value at 300 K by −17%, so it isn't converged to better than that. With the force constants interpolated between the supercell's own wave vectors, S1 has imaginary modes down to 0.16i THz, which are left out of any sum that meets them. At q = (0, 0, −1/4) in the conventional cell's reciprocal axes, interpolation gives 0.16i THz, and a supercell that holds that wave vector gives 0.51 THz. So that mode is an artefact of the interpolation. No separate long-range electric term is added to the phonons, so the splitting of longitudinal from transverse optical modes is missing at Γ and rough near it. The values are for a perfect crystal, and assume that the phase survives at each temperature.



## Optical properties of ErAs3O9 in polymorph S1

It is one ordered structure, in space group R-3m.

#### Set-up

The cell has 26 atoms, and these vectors in Å, which fix the axes x, y and z and all fractional coordinates: a₁ = (4.1784, 2.4124, 4.8976); a₂ = (-4.1784, 2.4124, 4.8976); a₃ = (0.0000, -4.8248, 4.8976). The 4f electrons of Er are kept in the core, so their levels, moments and transitions are left out. The ground state is that of r²SCAN+rVV10 in VASP, at 600 eV on a 4×4×4 mesh, with 216 valence electrons.

```
       N       E                     dE             d eps       ncg     rms          rms(c)
DAV:   1    -0.306153794027E+03   -0.30615E+03   -0.56900E+00  5584   0.198E+01    0.302E+00
DAV:   2    -0.306186552989E+03   -0.32759E-01   -0.47886E-01  5664   0.391E+00    0.178E+00
DAV:   3    -0.306183966909E+03    0.25861E-02   -0.62379E-02  5952   0.181E+00    0.400E-01
DAV:   4    -0.306183740854E+03    0.22606E-03   -0.73026E-03  5328   0.762E-01    0.141E-01
DAV:   5    -0.306183527360E+03    0.21349E-03   -0.23230E-03  6384   0.337E-01    0.278E-02
DAV:   6    -0.306183561843E+03   -0.34482E-04   -0.29035E-04  5440   0.112E-01    0.169E-02
DAV:   7    -0.306183575912E+03   -0.14069E-04   -0.16464E-05  3120   0.409E-02    0.968E-03
DAV:   8    -0.306183578830E+03   -0.29181E-05   -0.59422E-06  2808   0.358E-02
   1 F= -.30618358E+03 E0= -.30618358E+03  d E =-.134351E-31
```

Its density was then held while many empty bands were found on other meshes. ε₂ is the sum of the squared dipoles of all the vertical transitions at each energy, integrated by tetrahedra, and ε₁ follows from it by the Kramers–Kronig relation. This treats electrons and holes as independent, so it has no excitons, no local fields and no transitions that need a phonon. These are the optical run's main settings.

```
ENCUT = 600
NBANDS = 205
ISMEAR = -5
SIGMA = 0.03
METAGGA = R2SCAN
LUSE_VDW = True
BPARAM = 11.95
CPARAM = 0.0093
ICHARG = 11
LOPTICS = True
OMEGAMAX = 120
NEDOS = 12001
CSHIFT = 1e-06
```

#### Convergence

On the 4×4×4 mesh VASP's real part begins with the static tensor:

```
  frequency dependent      REAL DIELECTRIC FUNCTION (independent particle, no local field effects) density-density
     E(ev)        X           Y           Z          XY          YZ          ZX
    0.000000    3.681139    3.681139    3.462065   -0.000000   -0.000000   -0.000000
```

On the 5×5×5 mesh VASP's real part begins with the static tensor:

```
  frequency dependent      REAL DIELECTRIC FUNCTION (independent particle, no local field effects) density-density
     E(ev)        X           Y           Z          XY          YZ          ZX
    0.000000    3.684597    3.684597    3.466801   -0.000000   -0.000000    0.000000
```

| Mesh | Distinct points | Bands | Complete to (eV) | Least direct gap (eV) | ε₁(0) along x | Along y | Along z | Mean |
| --- | --- | --- | --- | --- | --- | --- | --- | --- |
| 4×4×4 | 13 | 208 | 26.58 | 4.224 | 3.681 | 3.681 | 3.462 | 3.608 |
| 5×5×5 | 19 | 208 | 26.58 | 4.224 | 3.685 | 3.685 | 3.467 | 3.612 |

A run is complete up to its top band's lowest level, measured from the valence top. VASP rounds the number of bands up to suit its processors, so two meshes can have unlike numbers. The finer mesh is the one used from here on. As a check, the static limit was also summed directly from the dipoles at the mesh's points, as ε = 1 + (8π e²/V) Σ w r²/ΔE, where r² is the squared dipole as a mean over x, y and z, with e² = 14.400 eV Å, V = 296.21 Å³ and w each point's weight with its spins. That gives 3.611, against 3.612 from VASP. Up to 24 eV, where both runs are complete, this sum is 3.474 on the coarser mesh and 3.474 on the finer. The table shows how this sum and the oscillator strengths build up with the transitions' energy.

| Up to (eV) | ε₁(0) so far | Electrons' worth of strength |
| --- | --- | --- |
| 5 | 1.023 | 0.11 |
| 6 | 1.184 | 1.19 |
| 7 | 1.382 | 2.96 |
| 8 | 1.560 | 5.12 |
| 9 | 1.763 | 8.31 |
| 10 | 2.030 | 13.52 |
| 11 | 2.316 | 20.30 |
| 12 | 2.589 | 28.02 |
| 14 | 2.927 | 40.09 |
| 16 | 3.098 | 48.29 |
| 18 | 3.250 | 57.66 |
| 20 | 3.350 | 65.41 |
| 22 | 3.426 | 72.64 |
| 24 | 3.474 | 78.05 |
| 26 | 3.507 | 82.39 |
| 28 | 3.529 | 85.91 |
| 30 | 3.548 | 89.28 |
| all | 3.611 | 105.68 |

A complete set of bands would give about the cell's 216 electrons, so 110 are missing, all in transitions above 26.58 eV. One electron's strength at the energy ΔE adds (4π e² ħ²/mV)/ΔE² = 4.66 eV²/ΔE² to the static permittivity. So the permittivity here is too low, by at most 110 × 4.66/26.58² = 0.73, and by less as far as those transitions lie higher.

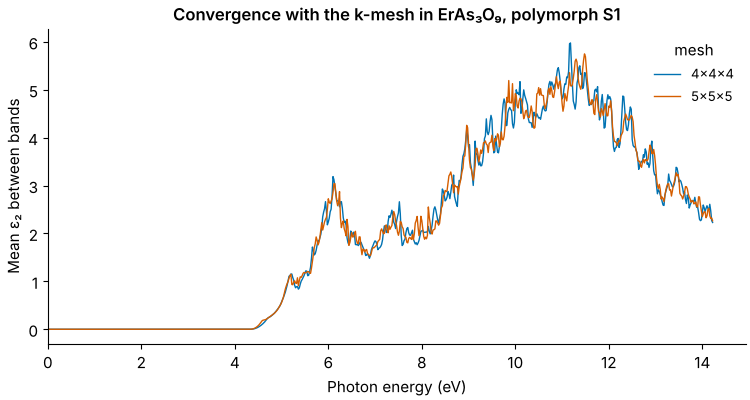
The mean ε₂ of transitions between bands on each k-mesh, as calculated, with no shift and no further smoothing.

#### The gap

The band edges were sought on the finer mesh and in a further run at the held density, at Γ and at the band edges' own points. These are VASP's levels in eV round the gap, where the edges and the least direct gap lie.

```
 k-point     2 :       0.5000    0.0000    0.5000
  band No.  band energies     occupation
    107       1.8016      2.00000
    108       1.9027      2.00000
    109       6.9403      0.00000
    110       7.1404      0.00000
 k-point     1 :       0.0000    0.0000    0.0000
  band No.  band energies     occupation
    107       1.7147      2.00000
    108       1.8339      2.00000
    109       6.0575      0.00000
    110       6.7566      0.00000
```

So r²SCAN+rVV10 has the valence top at (0.5, 0, 0.5) and the conduction bottom at Γ, and its gap is 6.0575 − 1.9027 = 4.155 eV. The least direct gap is 4.224 eV, at Γ.

A semilocal functional tends to make gaps too narrow, so the levels were calculated again in the hybrid HSE06. A gap needs fewer k-points than a spectrum does. It was run at 500 eV on a 2×2×2 mesh, with the band edges' own points added at no weight where the mesh lacks them. r²SCAN was run first with the same settings and no rVV10, to give the starting orbitals and a gap to compare with.

```
 k-point     3 :       0.5000    0.5000    0.0000
  band No.  band energies     occupation
    107       1.8174      2.00000
    108       1.9176      2.00000
    109       6.9673      0.00000
    110       7.1579      0.00000
 k-point     1 :       0.0000    0.0000    0.0000
  band No.  band energies     occupation
    107       1.7312      2.00000
    108       1.8493      2.00000
    109       6.0991      0.00000
    110       6.7837      0.00000
```

Its gap is 6.0991 − 1.9176 = 4.181 eV, and its least direct gap among these few points 4.250 eV. The hybrid then took these settings and cycles.

```
ENCUT = 500
NBANDS = 120
GGA = PE
LHFCALC = True
HFSCREEN = 0.20787
PRECFOCK = Fast
```

```
       N       E                     dE             d eps       ncg     rms          rms(c)
DAV:   1    -0.216170021970E+03   -0.21617E+03   -0.66907E+00  1200   0.209E+01    0.491E+00
DAV:   2    -0.216346429063E+03   -0.17641E+00   -0.16344E+00  1692   0.921E+00    0.414E+00
DAV:   3    -0.216345841354E+03    0.58771E-03   -0.91947E-02  1732   0.223E+00    0.308E+00
DAV:   4    -0.216339975965E+03    0.58654E-02   -0.12639E-02  1368   0.648E-01    0.224E+00
DAV:   5    -0.216335797310E+03    0.41787E-02   -0.15684E-03   800   0.383E-01    0.166E+00
DAV:   6    -0.216333393523E+03    0.24038E-02   -0.11037E-03   676   0.343E-01    0.121E+00
DAV:   7    -0.216332082528E+03    0.13110E-02   -0.99142E-04   676   0.352E-01    0.879E-01
DAV:   8    -0.216331392414E+03    0.69011E-03   -0.91003E-04   672   0.317E-01    0.629E-01
DAV:   9    -0.216331060377E+03    0.33204E-03   -0.95282E-04   632   0.306E-01    0.452E-01
DAV:  10    -0.216330878632E+03    0.18174E-03   -0.43082E-04   560   0.273E-01
   1 F= -.21633088E+03 E0= -.21633088E+03  d E =-.132526E-16
```

These are its levels at every point that was run.

```
 k-point     1 :       0.0000    0.0000    0.0000
  band No.  band energies     occupation
    107       0.8713      2.00000
    108       0.9831      2.00000
    109       6.5541      0.00000
    110       7.2395      0.00000
 k-point     2 :       0.5000    0.0000    0.0000
  band No.  band energies     occupation
    107       0.9336      2.00000
    108       1.0152      2.00000
    109       7.3212      0.00000
    110       7.6929      0.00000
 k-point     3 :       0.5000    0.5000    0.0000
  band No.  band energies     occupation
    107       0.9649      2.00000
    108       1.0575      2.00000
    109       7.4293      0.00000
    110       7.6940      0.00000
 k-point     4 :       0.5000    0.5000    0.5000
  band No.  band energies     occupation
    107       0.9611      2.00000
    108       0.9611      2.00000
    109       7.6120      0.00000
    110       7.9539      0.00000
```

The valence top lies at (0.5, 0.5, 0) and the conduction bottom at Γ, so the gap is 6.5541 − 1.0575 = 5.497 eV. Among these points the least direct gap is 5.571 eV, at Γ. At the same settings the hybrid thus changes the gap by +1.315 eV. Those settings, with no rVV10, a lower cutoff and fewer points, take the gap from r²SCAN+rVV10's 4.155 to 4.181 eV, which no error bar here covers. Against the gap of the spectrum's own bands, HSE06's lies 5.4966 − 4.1548 = 1.3418 eV higher. Moving all their empty levels up by that puts their least direct gap at 4.224 + 1.342 = 5.57 eV.

For an error bar both were run again on a 1×1×1 mesh. First r²SCAN, then HSE06:

```
 k-point     2 :       0.5000    0.0000    0.5000
  band No.  band energies     occupation
    107       1.8328      2.00000
    108       1.9330      2.00000
    109       6.9799      0.00000
    110       7.1743      0.00000
 k-point     1 :       0.0000    0.0000    0.0000
  band No.  band energies     occupation
    107       1.7449      2.00000
    108       1.8672      2.00000
    109       6.1153      0.00000
    110       6.7969      0.00000
```

```
 k-point     2 :       0.5000    0.0000    0.5000
  band No.  band energies     occupation
    107       1.0184      2.00000
    108       1.1211      1.99921
    109       7.4411      0.00000
    110       7.6989      0.00000
 k-point     1 :       0.0000    0.0000    0.0000
  band No.  band energies     occupation
    107       0.8397      2.00000
    108       0.9623      2.00000
    109       6.6345      0.00000
    110       7.2904      0.00000
```

Here the gaps are 6.1153 − 1.9330 = 4.182 eV and 6.6345 − 1.1211 = 5.513 eV, so the hybrid's change is +1.331 eV. HSE06's gaps on the two meshes differ by |5.4966 − 5.5134| = 0.0168 eV.

Spin–orbit coupling was left out, since no p, d or f shell of arsenic or a heavier element makes up 5% of either band edge.

#### Which transitions are allowed

A transition's oscillator strength along an axis is f = ΔE |r|² / (ħ²/2m), with r the dipole between its two states, read from VASP's file WAVEDER. It is added up over degenerate levels, for one spin. ħ²/2m is 3.810 eV Å². Here and below, physical constants are CODATA's. V1 is the highest filled band and C1 the lowest empty one. Here a transition counts as allowed if f reaches 0.05 along some axis, as forbidden if it stays under 0.001, and as weak in between. These are the lowest at the points of the further run, among those from at most the 11 highest filled bands to at most the 7 lowest empty ones, with r²SCAN+rVV10's own energies.

At Γ:

| ΔE (eV) | From | To | r² along x, y, z (Å²) | f along x | f along y | f along z | Kind |
| --- | --- | --- | --- | --- | --- | --- | --- |
| 4.224 | V1 (O p 93%) | C1 (As s 33%, O p 31% and O s 24%) | 0.0000, 0.0000, 0.0000 | 0.0000 | 0.0000 | 0.0000 | forbidden |
| 4.343 | V2+3 (O p 95%) | C1 (As s 33%, O p 31% and O s 24%) | 0.4316, 0.4316, 0.0000 | 0.4920 | 0.4920 | 0.0000 | allowed |
| 4.375 | V4+5 (O p 92%) | C1 (As s 33%, O p 31% and O s 24%) | 0.0000, 0.0000, 0.0000 | 0.0000 | 0.0000 | 0.0000 | forbidden |
| 4.519 | V6 (O p 96%) | C1 (As s 33%, O p 31% and O s 24%) | 0.0000, 0.0000, 0.4677 | 0.0000 | 0.0000 | 0.5547 | allowed |
| 4.855 | V7+8 (O p 88%) | C1 (As s 33%, O p 31% and O s 24%) | 0.3158, 0.3158, 0.0000 | 0.4024 | 0.4024 | 0.0000 | allowed |
| 4.901 | V9 (O p 94%) | C1 (As s 33%, O p 31% and O s 24%) | 0.0000, 0.0000, 0.4329 | 0.0000 | 0.0000 | 0.5569 | allowed |
| 4.923 | V1 (O p 93%) | C2+3 (Er d 34%, O p 30% and As s 26%) | 0.0033, 0.0033, 0.0000 | 0.0042 | 0.0042 | 0.0000 | weak |
| 5.042 | V2+3 (O p 95%) | C2+3 (Er d 34%, O p 30% and As s 26%) | 0.0000, 0.0000, 0.0000 | 0.0000 | 0.0000 | 0.0000 | forbidden |
| 5.074 | V4+5 (O p 92%) | C2+3 (Er d 34%, O p 30% and As s 26%) | 0.0016, 0.0016, 0.0030 | 0.0022 | 0.0022 | 0.0040 | weak |
| 5.192 | V10+11 (O p 90%) | C1 (As s 33%, O p 31% and O s 24%) | 0.0000, 0.0000, 0.0000 | 0.0000 | 0.0000 | 0.0000 | forbidden |
| 5.218 | V6 (O p 96%) | C2+3 (Er d 34%, O p 30% and As s 26%) | 0.0000, 0.0000, 0.0000 | 0.0000 | 0.0000 | 0.0000 | forbidden |
| 5.554 | V7+8 (O p 88%) | C2+3 (Er d 34%, O p 30% and As s 26%) | 0.0000, 0.0000, 0.0000 | 0.0000 | 0.0000 | 0.0000 | forbidden |

At (0.5, 0, 0.5):

| ΔE (eV) | From | To | r² along x, y, z (Å²) | f along x | f along y | f along z | Kind |
| --- | --- | --- | --- | --- | --- | --- | --- |
| 5.038 | V1 (O p 96%) | C1 (O p 35%, Er d 31% and As s 26%) | 0.0000, 0.0000, 0.0000 | 0.0000 | 0.0000 | 0.0000 | forbidden |
| 5.139 | V2 (O p 96%) | C1 (O p 35%, Er d 31% and As s 26%) | 0.0039, 0.0117, 0.0000 | 0.0052 | 0.0157 | 0.0000 | weak |
| 5.218 | V3 (O p 95%) | C1 (O p 35%, Er d 31% and As s 26%) | 0.0000, 0.0000, 0.0000 | 0.0000 | 0.0000 | 0.0000 | forbidden |
| 5.238 | V1 (O p 96%) | C2 (O p 43%, As s 32% and O s 10%) | 0.0007, 0.0021, 0.0000 | 0.0010 | 0.0029 | 0.0000 | weak |
| 5.291 | V4 (O p 94%) | C1 (O p 35%, Er d 31% and As s 26%) | 0.0172, 0.0057, 0.0141 | 0.0238 | 0.0080 | 0.0196 | weak |
| 5.339 | V2 (O p 96%) | C2 (O p 43%, As s 32% and O s 10%) | 0.0000, 0.0000, 0.0000 | 0.0000 | 0.0000 | 0.0000 | forbidden |
| 5.418 | V3 (O p 95%) | C2 (O p 43%, As s 32% and O s 10%) | 0.0124, 0.0042, 0.0325 | 0.0177 | 0.0059 | 0.0462 | weak |
| 5.450 | V1 (O p 96%) | C3 (O p 47% and As s 34%) | 0.0000, 0.0000, 0.0000 | 0.0000 | 0.0000 | 0.0000 | forbidden |
| 5.491 | V4 (O p 94%) | C2 (O p 43%, As s 32% and O s 10%) | 0.0000, 0.0000, 0.0000 | 0.0000 | 0.0000 | 0.0000 | forbidden |
| 5.551 | V2 (O p 96%) | C3 (O p 47% and As s 34%) | 0.0273, 0.0819, 0.0000 | 0.0398 | 0.1194 | 0.0000 | allowed |
| 5.566 | V5 (O p 95%) | C1 (O p 35%, Er d 31% and As s 26%) | 0.0000, 0.0000, 0.0000 | 0.0000 | 0.0000 | 0.0000 | forbidden |
| 5.579 | V6 (O p 88%) | C1 (O p 35%, Er d 31% and As s 26%) | 0.0000, 0.0000, 0.0000 | 0.0000 | 0.0000 | 0.0000 | forbidden |

The lowest transition, at Γ, goes from O p 93% to As s 33%, O p 31% and O s 24%. It is forbidden. The lowest allowed one at the points listed lies 0.119 eV higher, at Γ.

#### The spectrum

These are rows of VASP's imaginary part, every 0.1 eV and then every 0.5, on the 5×5×5 mesh, from just under the gap, before any shift.

```
  frequency dependent IMAGINARY DIELECTRIC FUNCTION (independent particle, no local field effects) density-density
     E(ev)      X         Y         Z        XY        YZ        ZX
    4.000000    0.000000    0.000000    0.000000    0.000000    0.000000    0.000000
    4.100000    0.000000    0.000000    0.000000    0.000000    0.000000    0.000000
    4.200000    0.000000    0.000000    0.000000    0.000000    0.000000    0.000000
    4.300000    0.001020    0.001020    0.000038    0.000000   -0.000000    0.000000
    4.400000    0.014763    0.014763    0.003970    0.000000   -0.000000   -0.000000
    4.500000    0.096134    0.096134    0.030058    0.000000   -0.000000   -0.000000
    4.600000    0.228549    0.228549    0.106265    0.000000   -0.000000   -0.000000
    4.700000    0.253976    0.253976    0.173746    0.000000   -0.000000   -0.000000
    4.800000    0.322883    0.322883    0.250681   -0.000000   -0.000000    0.000000
    4.900000    0.398098    0.398098    0.379349    0.000000   -0.000000   -0.000000
    5.000000    0.577182    0.577182    0.515281    0.000000   -0.000000    0.000000
    5.100000    1.054237    1.054237    0.596719    0.000000   -0.000000    0.000000
    5.200000    1.454752    1.454752    0.714340    0.000000   -0.000000    0.000000
    5.300000    0.970765    0.970765    0.966749    0.000000   -0.000000    0.000000
    5.400000    1.102329    1.102329    1.112413    0.000000    0.000000    0.000000
    5.500000    1.266141    1.266141    0.988845    0.000000   -0.000000    0.000000
    5.600000    1.259664    1.259664    0.982053    0.000000   -0.000000    0.000000
    5.700000    1.842492    1.842492    1.497079    0.000000   -0.000000    0.000000
    5.800000    1.949993    1.949993    1.540921    0.000000   -0.000000    0.000000
    5.900000    2.195060    2.195060    2.105177    0.000000   -0.000000    0.000000
    6.000000    2.493894    2.493894    3.486948    0.000000    0.000000   -0.000000
    6.100000    2.930591    2.930591    2.732097    0.000000   -0.000000   -0.000000
    6.200000    2.599928    2.599928    2.520856    0.000000   -0.000000    0.000000
    6.300000    2.288029    2.288029    2.184978    0.000000   -0.000000    0.000000
    6.400000    2.139121    2.139121    1.705815    0.000000   -0.000000    0.000000
    6.500000    2.054434    2.054434    1.934944    0.000000   -0.000000    0.000000
    6.600000    2.147960    2.147960    1.278912    0.000000   -0.000000    0.000000
    6.700000    1.914428    1.914428    1.223987    0.000000   -0.000000    0.000000
    6.800000    1.971661    1.971661    0.917587    0.000000   -0.000000    0.000000
    6.900000    1.867278    1.867278    0.849940    0.000000   -0.000000    0.000000
    7.000000    1.950393    1.950393    1.218022    0.000000   -0.000000    0.000000
    7.100000    2.129624    2.129624    1.333947    0.000000   -0.000000    0.000000
    7.200000    2.219500    2.219500    1.558798    0.000000   -0.000000    0.000000
    7.300000    2.413896    2.413896    1.760595    0.000000   -0.000000   -0.000000
    7.400000    2.660583    2.660583    2.167570   -0.000000   -0.000000   -0.000000
    7.500000    2.067997    2.067997    1.697365    0.000000   -0.000000    0.000000
    7.600000    1.991982    1.991982    2.321657    0.000000    0.000000    0.000000
    7.700000    1.521494    1.521494    2.226063   -0.000000    0.000000    0.000000
    7.800000    1.864924    1.864924    2.539611   -0.000000    0.000000    0.000000
    7.900000    2.095393    2.095393    2.931405    0.000000    0.000000    0.000000
    8.000000    1.994405    1.994405    2.757523    0.000000    0.000000    0.000000
    8.100000    1.656890    1.656890    2.334180   -0.000000    0.000000    0.000000
    8.200000    1.779885    1.779885    2.448614    0.000000    0.000000   -0.000000
    8.300000    2.135833    2.135833    2.717083    0.000000    0.000000    0.000000
    8.400000    2.311593    2.311593    2.524414   -0.000000    0.000000    0.000000
    8.500000    2.894394    2.894394    2.959296    0.000000    0.000000    0.000000
    8.600000    3.209128    3.209128    3.329167    0.000000    0.000000   -0.000000
    8.700000    3.329151    3.329151    2.474866    0.000000   -0.000000    0.000000
    8.800000    3.510962    3.510962    1.974005    0.000000   -0.000000    0.000000
    8.900000    4.617463    4.617463    1.788807    0.000000   -0.000000    0.000000
    9.000000    4.817212    4.817212    1.900343   -0.000000   -0.000000    0.000000
    9.100000    3.761369    3.761369    1.808952   -0.000000   -0.000000    0.000000
    9.200000    4.425923    4.425923    2.210561    0.000000   -0.000000    0.000000
    9.300000    4.519570    4.519570    2.167140    0.000000   -0.000000    0.000000
    9.400000    4.642636    4.642636    2.488050    0.000000   -0.000000    0.000000
    9.500000    4.297208    4.297208    3.713028    0.000000   -0.000000    0.000000
    9.600000    4.381864    4.381864    3.198684    0.000000   -0.000000    0.000000
    9.700000    4.579981    4.579981    3.274028    0.000000   -0.000000    0.000000
    9.800000    5.090511    5.090511    3.508604    0.000000   -0.000000    0.000000
    9.900000    5.234364    5.234364    3.824326   -0.000000   -0.000000    0.000000
   10.000000    5.526427    5.526427    3.506204   -0.000000   -0.000000    0.000000
   10.100000    5.477920    5.477920    3.437901    0.000000   -0.000000    0.000000
   10.200000    5.242628    5.242628    2.853965    0.000000   -0.000000    0.000000
   10.300000    5.231074    5.231074    2.810441    0.000000   -0.000000    0.000000
   10.400000    4.788337    4.788337    2.998130   -0.000000   -0.000000    0.000000
   10.500000    6.138847    6.138847    3.265303    0.000000   -0.000000    0.000000
   10.600000    5.654018    5.654018    3.419237   -0.000000   -0.000000    0.000000
   10.700000    5.616357    5.616357    3.817471   -0.000000   -0.000000    0.000000
   10.800000    5.144979    5.144979    4.294709   -0.000000   -0.000000    0.000000
   10.900000    5.171896    5.171896    5.078441    0.000000   -0.000000    0.000000
   11.000000    4.896784    4.896784    4.221377    0.000000   -0.000000    0.000000
   11.100000    5.058127    5.058127    4.088983    0.000000   -0.000000   -0.000000
   11.200000    4.959686    4.959686    5.335063    0.000000    0.000000    0.000000
   11.300000    5.438180    5.438180    5.987125   -0.000000    0.000000    0.000000
   11.400000    4.900466    4.900466    5.245007   -0.000000    0.000000   -0.000000
   11.500000    5.231132    5.231132    6.259963    0.000000    0.000000    0.000000
   11.600000    4.645172    4.645172    4.841546    0.000000    0.000000    0.000000
   11.700000    4.488776    4.488776    4.268873    0.000000   -0.000000   -0.000000
   11.800000    4.454444    4.454444    4.812338   -0.000000    0.000000    0.000000
   11.900000    4.285200    4.285200    4.935295    0.000000    0.000000    0.000000
   12.000000    3.971549    3.971549    6.047837   -0.000000    0.000000   -0.000000
   12.100000    3.897192    3.897192    4.287959    0.000000    0.000000    0.000000
   12.200000    3.624918    3.624918    4.410501    0.000000    0.000000    0.000000
   12.300000    3.167146    3.167146    5.961007   -0.000000    0.000000    0.000000
   12.400000    3.329451    3.329451    6.451512    0.000000    0.000000    0.000000
   12.500000    3.321117    3.321117    6.644607    0.000000    0.000000    0.000000
   12.600000    3.030411    3.030411    5.103986    0.000000    0.000000    0.000000
   12.700000    2.755530    2.755530    4.584764   -0.000000    0.000000    0.000000
   12.800000    2.995304    2.995304    4.592143    0.000000    0.000000    0.000000
   12.900000    3.245259    3.245259    4.904953    0.000000    0.000000    0.000000
   13.000000    2.797743    2.797743    4.770713    0.000000    0.000000    0.000000
   13.100000    2.742427    2.742427    3.056402   -0.000000    0.000000    0.000000
   13.200000    2.747916    2.747916    2.813306   -0.000000    0.000000    0.000000
   13.300000    2.877096    2.877096    2.792663    0.000000   -0.000000    0.000000
   13.400000    2.907437    2.907437    3.403352    0.000000    0.000000    0.000000
   13.500000    2.984215    2.984215    3.501322    0.000000    0.000000    0.000000
   13.600000    2.691658    2.691658    2.967527    0.000000    0.000000    0.000000
   13.700000    2.796177    2.796177    2.899932   -0.000000    0.000000   -0.000000
   13.800000    2.647878    2.647878    2.765533    0.000000    0.000000    0.000000
   13.900000    2.441114    2.441114    2.725354    0.000000    0.000000    0.000000
   14.000000    2.374058    2.374058    2.299843   -0.000000   -0.000000    0.000000
   14.100000    2.487484    2.487484    2.128868    0.000000   -0.000000    0.000000
   14.200000    2.408554    2.408554    2.245516    0.000000   -0.000000    0.000000
   14.500000    2.437414    2.437414    1.833372    0.000000   -0.000000    0.000000
   15.000000    1.983514    1.983514    1.673278    0.000000   -0.000000   -0.000000
   15.500000    1.860744    1.860744    1.683397    0.000000   -0.000000    0.000000
   16.000000    1.784893    1.784893    1.648363    0.000000   -0.000000   -0.000000
   16.500000    1.989666    1.989666    2.032618   -0.000000    0.000000    0.000000
   17.000000    2.057717    2.057717    2.211948    0.000000    0.000000    0.000000
   17.500000    2.129177    2.129177    2.463779   -0.000000    0.000000    0.000000
   18.000000    1.562853    1.562853    1.860686    0.000000    0.000000    0.000000
   18.500000    1.432127    1.432127    1.391990    0.000000   -0.000000   -0.000000
   19.000000    1.367086    1.367086    1.667920    0.000000    0.000000    0.000000
   19.500000    1.275734    1.275734    1.810315    0.000000    0.000000   -0.000000
   20.000000    1.419315    1.419315    1.541960    0.000000    0.000000    0.000000
   20.500000    1.222717    1.222717    1.663282    0.000000    0.000000   -0.000000
   21.000000    1.396515    1.396515    1.368363    0.000000   -0.000000    0.000000
   21.500000    1.200953    1.200953    1.096966    0.000000   -0.000000    0.000000
   22.000000    1.174301    1.174301    0.963924    0.000000   -0.000000    0.000000
   22.500000    1.085069    1.085069    0.938976    0.000000   -0.000000    0.000000
   23.000000    0.872478    0.872478    0.628029    0.000000   -0.000000    0.000000
   23.500000    0.825935    0.825935    0.688468    0.000000   -0.000000   -0.000000
```

Every transition under 30 eV was moved up by the 1.342 eV that brings the gap to HSE06's, with its dipole kept, and ε₁ was found again. That takes the mean static permittivity from 3.61 to 3.32, with principal values from 3.20 to 3.38.

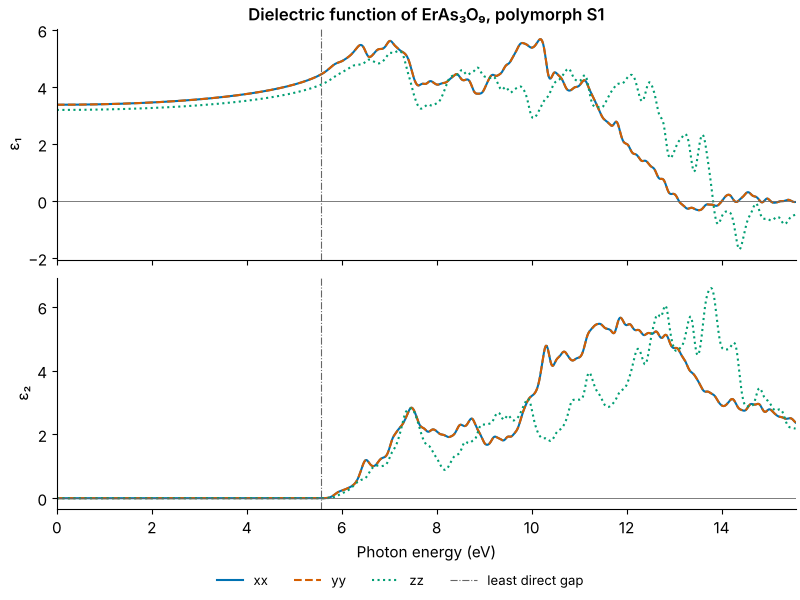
The real (top) and imaginary (bottom) diagonal parts of the dielectric tensor from independent transitions in r²SCAN+rVV10, moved up by 1.34 eV to HSE06's gap, smoothed by 0.05 eV.

The table gives the tensor that results, in the axes above, each value as a mean over 0.02 eV. The complex index is n + ik = √ε, the absorption coefficient is α = 4πk/λ, and the reflectance face on is |(√ε − 1)/(√ε + 1)|². In the table n, k and α are those of the mean of the tensor's diagonal, and R is the mean over its three principal polarisations.

| Energy (eV) | ε₁ xx | ε₁ yy | ε₁ zz | ε₂ xx | ε₂ yy | ε₂ zz | n | k | α (1/µm) | R (%) |
| --- | --- | --- | --- | --- | --- | --- | --- | --- | --- | --- |
| 0.0 | 3.38 | 3.38 | 3.20 | 0.00 | 0.00 | 0.00 | 1.822 | 0.000 | 0.00 | 8.5 |
| 0.5 | 3.38 | 3.38 | 3.20 | 0.00 | 0.00 | 0.00 | 1.823 | 0.000 | 0.00 | 8.5 |
| 1.0 | 3.40 | 3.40 | 3.21 | 0.00 | 0.00 | 0.00 | 1.827 | 0.000 | 0.00 | 8.6 |
| 1.5 | 3.42 | 3.42 | 3.23 | 0.00 | 0.00 | 0.00 | 1.833 | 0.000 | 0.00 | 8.6 |
| 2.0 | 3.46 | 3.46 | 3.26 | 0.00 | 0.00 | 0.00 | 1.842 | 0.000 | 0.00 | 8.8 |
| 2.5 | 3.51 | 3.51 | 3.31 | 0.00 | 0.00 | 0.00 | 1.855 | 0.000 | 0.00 | 9.0 |
| 3.0 | 3.57 | 3.57 | 3.36 | 0.00 | 0.00 | 0.00 | 1.871 | 0.000 | 0.00 | 9.2 |
| 3.5 | 3.65 | 3.65 | 3.43 | 0.00 | 0.00 | 0.00 | 1.891 | 0.000 | 0.00 | 9.5 |
| 4.0 | 3.76 | 3.76 | 3.52 | 0.00 | 0.00 | 0.00 | 1.918 | 0.000 | 0.00 | 9.9 |
| 4.5 | 3.90 | 3.90 | 3.64 | 0.00 | 0.00 | 0.00 | 1.952 | 0.000 | 0.00 | 10.4 |
| 4.6 | 3.93 | 3.93 | 3.66 | 0.00 | 0.00 | 0.00 | 1.960 | 0.000 | 0.00 | 10.5 |
| 4.7 | 3.96 | 3.96 | 3.69 | 0.00 | 0.00 | 0.00 | 1.968 | 0.000 | 0.00 | 10.6 |
| 4.8 | 4.00 | 4.00 | 3.73 | 0.00 | 0.00 | 0.00 | 1.977 | 0.000 | 0.00 | 10.8 |
| 4.9 | 4.04 | 4.04 | 3.76 | 0.00 | 0.00 | 0.00 | 1.987 | 0.000 | 0.00 | 10.9 |
| 5.0 | 4.09 | 4.09 | 3.80 | 0.00 | 0.00 | 0.00 | 1.998 | 0.000 | 0.00 | 11.1 |
| 5.1 | 4.14 | 4.14 | 3.84 | 0.00 | 0.00 | 0.00 | 2.009 | 0.000 | 0.00 | 11.2 |
| 5.2 | 4.19 | 4.19 | 3.88 | 0.00 | 0.00 | 0.00 | 2.021 | 0.000 | 0.00 | 11.4 |
| 5.3 | 4.25 | 4.25 | 3.93 | 0.00 | 0.00 | 0.00 | 2.035 | 0.000 | 0.00 | 11.6 |
| 5.4 | 4.31 | 4.31 | 3.98 | 0.00 | 0.00 | 0.00 | 2.050 | 0.000 | 0.00 | 11.8 |
| 5.5 | 4.39 | 4.39 | 4.04 | 0.00 | 0.00 | 0.00 | 2.066 | 0.000 | 0.00 | 12.1 |
| 5.6 | 4.47 | 4.47 | 4.11 | 0.00 | 0.00 | 0.00 | 2.086 | 0.000 | 0.00 | 12.4 |
| 5.7 | 4.59 | 4.59 | 4.19 | 0.00 | 0.00 | 0.00 | 2.111 | 0.001 | 0.04 | 12.7 |
| 5.8 | 4.74 | 4.74 | 4.30 | 0.05 | 0.05 | 0.02 | 2.143 | 0.009 | 0.56 | 13.2 |
| 5.9 | 4.86 | 4.86 | 4.42 | 0.18 | 0.18 | 0.07 | 2.171 | 0.033 | 1.97 | 13.6 |
| 6.0 | 4.89 | 4.89 | 4.51 | 0.23 | 0.23 | 0.15 | 2.184 | 0.046 | 2.81 | 13.8 |
| 6.1 | 5.00 | 5.00 | 4.61 | 0.30 | 0.30 | 0.22 | 2.208 | 0.061 | 3.76 | 14.2 |
| 6.2 | 5.13 | 5.13 | 4.72 | 0.36 | 0.36 | 0.31 | 2.236 | 0.077 | 4.85 | 14.6 |
| 6.3 | 5.33 | 5.33 | 4.78 | 0.48 | 0.48 | 0.48 | 2.271 | 0.106 | 6.76 | 15.2 |
| 6.4 | 5.54 | 5.54 | 4.79 | 0.83 | 0.83 | 0.60 | 2.306 | 0.163 | 10.55 | 15.8 |
| 6.5 | 5.30 | 5.30 | 4.90 | 1.31 | 1.31 | 0.58 | 2.285 | 0.233 | 15.36 | 15.8 |
| 6.6 | 5.05 | 5.05 | 5.03 | 1.03 | 1.03 | 0.89 | 2.256 | 0.218 | 14.55 | 15.3 |
| 6.7 | 5.16 | 5.16 | 4.89 | 0.88 | 0.88 | 1.01 | 2.261 | 0.204 | 13.86 | 15.3 |
| 6.8 | 5.36 | 5.36 | 4.82 | 1.26 | 1.26 | 0.98 | 2.290 | 0.254 | 17.51 | 15.9 |
| 6.9 | 5.34 | 5.34 | 4.94 | 1.29 | 1.29 | 1.04 | 2.297 | 0.262 | 18.32 | 16.0 |
| 7.0 | 5.70 | 5.70 | 5.30 | 1.49 | 1.49 | 1.23 | 2.378 | 0.295 | 20.90 | 17.3 |
| 7.1 | 5.35 | 5.35 | 5.11 | 2.03 | 2.03 | 1.54 | 2.330 | 0.401 | 28.83 | 17.2 |
| 7.2 | 5.29 | 5.29 | 5.26 | 2.31 | 2.31 | 2.01 | 2.346 | 0.471 | 34.38 | 17.8 |
| 7.3 | 5.23 | 5.23 | 5.25 | 2.31 | 2.31 | 2.39 | 2.342 | 0.498 | 36.88 | 17.9 |
| 7.4 | 5.03 | 5.03 | 4.44 | 2.67 | 2.67 | 2.68 | 2.276 | 0.587 | 44.04 | 17.8 |
| 7.5 | 4.25 | 4.25 | 3.72 | 2.85 | 2.85 | 2.90 | 2.128 | 0.675 | 51.28 | 16.9 |
| 7.6 | 3.72 | 3.72 | 3.26 | 2.30 | 2.30 | 2.51 | 1.981 | 0.599 | 46.13 | 14.3 |
| 7.7 | 4.12 | 4.12 | 3.22 | 2.16 | 2.16 | 1.82 | 2.018 | 0.506 | 39.51 | 13.8 |
| 7.8 | 4.13 | 4.13 | 3.53 | 1.95 | 1.95 | 1.51 | 2.032 | 0.443 | 35.06 | 13.4 |
| 7.9 | 4.29 | 4.29 | 3.30 | 2.22 | 2.22 | 1.53 | 2.049 | 0.485 | 38.84 | 13.9 |
| 8.0 | 4.16 | 4.16 | 3.50 | 2.22 | 2.22 | 1.32 | 2.040 | 0.470 | 38.10 | 13.7 |
| 8.1 | 4.13 | 4.13 | 3.66 | 2.04 | 2.04 | 0.91 | 2.034 | 0.410 | 33.64 | 13.3 |
| 8.2 | 4.13 | 4.13 | 4.03 | 1.93 | 1.93 | 0.81 | 2.059 | 0.378 | 31.43 | 13.4 |
| 8.3 | 4.34 | 4.34 | 4.33 | 1.98 | 1.98 | 1.14 | 2.120 | 0.401 | 33.76 | 14.4 |
| 8.4 | 4.50 | 4.50 | 4.36 | 2.04 | 2.04 | 1.40 | 2.153 | 0.424 | 36.10 | 14.9 |
| 8.5 | 4.22 | 4.22 | 4.57 | 2.41 | 2.41 | 1.33 | 2.137 | 0.480 | 41.36 | 15.3 |
| 8.6 | 4.19 | 4.19 | 4.37 | 2.17 | 2.17 | 1.90 | 2.118 | 0.491 | 42.76 | 15.0 |
| 8.7 | 4.31 | 4.31 | 4.54 | 2.46 | 2.46 | 1.57 | 2.154 | 0.502 | 44.27 | 15.6 |
| 8.8 | 3.67 | 3.67 | 4.48 | 2.38 | 2.38 | 1.76 | 2.054 | 0.529 | 47.16 | 14.6 |
| 8.9 | 3.75 | 3.75 | 4.64 | 2.12 | 2.12 | 2.45 | 2.082 | 0.536 | 48.38 | 14.9 |
| 9.0 | 3.86 | 3.86 | 4.33 | 1.72 | 1.72 | 2.32 | 2.058 | 0.466 | 42.55 | 14.0 |
| 9.1 | 4.25 | 4.25 | 4.30 | 1.65 | 1.65 | 2.41 | 2.114 | 0.450 | 41.49 | 14.6 |
| 9.2 | 4.54 | 4.54 | 4.54 | 2.09 | 2.09 | 2.42 | 2.189 | 0.502 | 46.80 | 16.0 |
| 9.3 | 4.54 | 4.54 | 4.30 | 1.81 | 1.81 | 2.60 | 2.165 | 0.478 | 45.09 | 15.6 |
| 9.4 | 4.55 | 4.55 | 3.87 | 1.71 | 1.71 | 2.24 | 2.126 | 0.443 | 42.24 | 14.8 |
| 9.5 | 4.65 | 4.65 | 3.87 | 2.10 | 2.10 | 2.89 | 2.166 | 0.545 | 52.52 | 16.2 |
| 9.6 | 5.09 | 5.09 | 3.80 | 1.97 | 1.97 | 2.30 | 2.210 | 0.470 | 45.75 | 16.1 |
| 9.7 | 5.31 | 5.31 | 3.89 | 2.06 | 2.06 | 2.41 | 2.252 | 0.484 | 47.54 | 16.8 |
| 9.8 | 5.59 | 5.59 | 4.07 | 2.70 | 2.70 | 2.91 | 2.331 | 0.594 | 59.05 | 18.6 |
| 9.9 | 5.56 | 5.56 | 3.82 | 3.00 | 3.00 | 3.10 | 2.325 | 0.652 | 65.47 | 19.1 |
| 10.0 | 5.28 | 5.28 | 2.65 | 3.18 | 3.18 | 2.76 | 2.209 | 0.689 | 69.85 | 18.2 |
| 10.1 | 5.44 | 5.44 | 2.89 | 3.39 | 3.39 | 2.15 | 2.243 | 0.664 | 68.01 | 17.9 |
| 10.2 | 5.78 | 5.78 | 3.28 | 3.95 | 3.95 | 1.94 | 2.333 | 0.703 | 72.67 | 19.1 |
| 10.3 | 5.18 | 5.18 | 3.59 | 5.35 | 5.35 | 1.98 | 2.338 | 0.903 | 94.28 | 21.3 |
| 10.4 | 4.16 | 4.16 | 3.83 | 4.18 | 4.18 | 1.69 | 2.158 | 0.776 | 81.81 | 18.4 |
| 10.5 | 4.71 | 4.71 | 4.30 | 4.62 | 4.62 | 1.98 | 2.290 | 0.817 | 86.97 | 20.3 |
| 10.6 | 4.40 | 4.40 | 4.28 | 4.52 | 4.52 | 2.16 | 2.247 | 0.830 | 89.21 | 20.1 |
| 10.7 | 4.00 | 4.00 | 4.51 | 4.74 | 4.74 | 2.31 | 2.225 | 0.883 | 95.76 | 20.7 |
| 10.8 | 3.83 | 3.83 | 4.81 | 4.49 | 4.49 | 2.72 | 2.220 | 0.878 | 96.09 | 20.6 |
| 10.9 | 4.10 | 4.10 | 4.27 | 4.46 | 4.46 | 2.95 | 2.224 | 0.890 | 98.35 | 20.5 |
| 11.0 | 3.93 | 3.93 | 4.13 | 4.27 | 4.27 | 2.95 | 2.183 | 0.877 | 97.78 | 20.0 |
| 11.1 | 4.33 | 4.33 | 4.48 | 4.54 | 4.54 | 3.00 | 2.273 | 0.885 | 99.60 | 21.0 |
| 11.2 | 3.93 | 3.93 | 3.94 | 5.40 | 5.40 | 4.66 | 2.282 | 1.129 | 128.14 | 24.2 |
| 11.3 | 3.49 | 3.49 | 3.18 | 5.17 | 5.17 | 3.51 | 2.134 | 1.081 | 123.81 | 22.2 |
| 11.4 | 3.28 | 3.28 | 3.39 | 5.35 | 5.35 | 3.18 | 2.121 | 1.090 | 125.91 | 22.3 |
| 11.5 | 2.74 | 2.74 | 3.21 | 5.40 | 5.40 | 2.92 | 2.038 | 1.122 | 130.74 | 22.2 |
| 11.6 | 2.70 | 2.70 | 3.56 | 5.29 | 5.29 | 2.82 | 2.044 | 1.092 | 128.41 | 22.0 |
| 11.7 | 2.35 | 2.35 | 3.91 | 5.33 | 5.33 | 3.03 | 2.033 | 1.122 | 133.06 | 22.8 |
| 11.8 | 3.04 | 3.04 | 4.26 | 5.63 | 5.63 | 3.37 | 2.170 | 1.123 | 134.34 | 23.6 |
| 11.9 | 2.14 | 2.14 | 4.05 | 5.66 | 5.66 | 3.38 | 2.051 | 1.195 | 144.15 | 24.2 |
| 12.0 | 2.11 | 2.11 | 4.32 | 5.31 | 5.31 | 3.45 | 2.042 | 1.148 | 139.67 | 23.6 |
| 12.1 | 1.71 | 1.71 | 4.46 | 5.59 | 5.59 | 3.98 | 2.040 | 1.238 | 151.83 | 25.3 |
| 12.2 | 1.78 | 1.78 | 4.28 | 5.33 | 5.33 | 4.68 | 2.044 | 1.250 | 154.58 | 25.3 |
| 12.3 | 1.33 | 1.33 | 3.50 | 5.42 | 5.42 | 4.69 | 1.953 | 1.326 | 165.30 | 26.1 |
| 12.4 | 1.55 | 1.55 | 3.80 | 5.31 | 5.31 | 4.07 | 1.964 | 1.247 | 156.74 | 24.8 |
| 12.5 | 1.16 | 1.16 | 4.27 | 5.48 | 5.48 | 5.04 | 1.996 | 1.336 | 169.23 | 26.9 |
| 12.6 | 1.29 | 1.29 | 3.81 | 5.32 | 5.32 | 5.48 | 1.989 | 1.351 | 172.52 | 26.8 |
| 12.7 | 0.73 | 0.73 | 2.61 | 4.98 | 4.98 | 5.49 | 1.828 | 1.409 | 181.35 | 27.3 |
| 12.8 | 0.85 | 0.85 | 2.86 | 5.20 | 5.20 | 6.41 | 1.913 | 1.463 | 189.86 | 28.5 |
| 12.9 | 0.14 | 0.14 | 1.29 | 4.90 | 4.90 | 5.30 | 1.671 | 1.506 | 196.89 | 29.2 |
| 13.0 | 0.20 | 0.20 | 1.60 | 4.75 | 4.75 | 4.79 | 1.655 | 1.439 | 189.56 | 27.8 |
| 13.1 | -0.19 | -0.19 | 2.12 | 4.72 | 4.72 | 4.86 | 1.640 | 1.453 | 192.87 | 28.7 |
| 13.2 | -0.16 | -0.16 | 2.29 | 4.46 | 4.46 | 4.78 | 1.622 | 1.406 | 188.13 | 27.9 |
| 13.3 | -0.38 | -0.38 | 2.26 | 3.94 | 3.94 | 5.52 | 1.580 | 1.414 | 190.56 | 28.8 |
| 13.4 | -0.23 | -0.23 | 0.44 | 3.96 | 3.96 | 5.79 | 1.511 | 1.513 | 205.43 | 29.9 |
| 13.5 | -0.31 | -0.31 | 1.59 | 3.72 | 3.72 | 4.26 | 1.455 | 1.339 | 183.19 | 26.7 |
| 13.6 | -0.31 | -0.31 | 2.60 | 3.42 | 3.42 | 5.26 | 1.540 | 1.309 | 180.38 | 26.9 |
| 13.7 | -0.04 | -0.04 | 1.42 | 3.47 | 3.47 | 6.53 | 1.575 | 1.425 | 197.87 | 27.8 |
| 13.8 | -0.06 | -0.06 | 0.45 | 3.20 | 3.20 | 6.83 | 1.503 | 1.467 | 205.23 | 28.4 |
| 13.9 | -0.23 | -0.23 | -0.99 | 3.07 | 3.07 | 5.62 | 1.317 | 1.488 | 209.70 | 29.8 |
| 14.0 | -0.05 | -0.05 | -0.51 | 2.95 | 2.95 | 4.62 | 1.286 | 1.364 | 193.56 | 27.0 |
| 14.1 | 0.22 | 0.22 | -0.41 | 2.87 | 2.87 | 4.69 | 1.321 | 1.317 | 188.25 | 25.3 |
| 14.2 | 0.30 | 0.30 | -0.28 | 3.14 | 3.14 | 4.78 | 1.378 | 1.338 | 192.57 | 25.6 |
| 14.3 | -0.08 | -0.08 | -1.05 | 3.07 | 3.07 | 5.10 | 1.297 | 1.444 | 209.26 | 28.8 |
| 14.4 | 0.18 | 0.18 | -1.72 | 2.78 | 2.78 | 3.28 | 1.123 | 1.310 | 191.22 | 28.0 |
| 14.5 | 0.21 | 0.21 | -0.95 | 2.69 | 2.69 | 2.81 | 1.132 | 1.206 | 177.25 | 24.9 |
| 14.6 | 0.30 | 0.30 | -0.48 | 3.03 | 3.03 | 3.04 | 1.239 | 1.223 | 181.02 | 24.1 |
| 14.7 | 0.19 | 0.19 | 0.10 | 2.87 | 2.87 | 2.90 | 1.232 | 1.167 | 173.91 | 22.3 |
| 14.8 | 0.03 | 0.03 | -0.37 | 2.99 | 2.99 | 3.65 | 1.246 | 1.288 | 193.18 | 25.5 |
| 14.9 | -0.03 | -0.03 | -0.61 | 2.58 | 2.58 | 3.18 | 1.134 | 1.228 | 185.40 | 25.0 |
| 15.0 | 0.07 | 0.07 | -0.67 | 2.91 | 2.91 | 3.12 | 1.184 | 1.256 | 191.02 | 25.5 |
| 15.1 | -0.06 | -0.06 | -0.63 | 2.64 | 2.64 | 2.69 | 1.100 | 1.209 | 185.07 | 25.2 |
| 15.2 | -0.06 | -0.06 | -0.52 | 2.57 | 2.57 | 2.83 | 1.107 | 1.199 | 184.79 | 24.6 |
| 15.3 | -0.08 | -0.08 | -1.00 | 2.54 | 2.54 | 2.74 | 1.062 | 1.230 | 190.71 | 26.4 |
| 15.4 | 0.04 | 0.04 | -0.75 | 2.57 | 2.57 | 2.22 | 1.059 | 1.158 | 180.73 | 24.7 |
| 15.5 | -0.09 | -0.09 | -0.60 | 2.49 | 2.49 | 2.17 | 1.034 | 1.153 | 181.15 | 24.7 |
| 16.0 | -0.11 | -0.11 | -0.11 | 2.21 | 2.21 | 1.66 | 0.980 | 1.034 | 167.64 | 21.5 |
| 16.5 | -0.03 | -0.03 | 0.22 | 1.98 | 1.98 | 2.18 | 1.025 | 1.000 | 167.20 | 19.7 |
| 17.0 | 0.20 | 0.20 | 0.40 | 1.85 | 1.85 | 1.77 | 1.026 | 0.889 | 153.22 | 16.2 |
| 17.5 | 0.41 | 0.41 | 0.79 | 1.83 | 1.83 | 1.83 | 1.106 | 0.829 | 146.98 | 13.8 |
| 18.0 | 0.23 | 0.23 | 0.75 | 2.08 | 2.08 | 2.09 | 1.123 | 0.927 | 169.10 | 16.5 |
| 18.5 | 0.10 | 0.10 | 0.53 | 2.08 | 2.08 | 2.30 | 1.098 | 0.982 | 184.17 | 18.4 |
| 19.0 | -0.14 | -0.14 | -0.12 | 1.90 | 1.90 | 2.24 | 0.972 | 1.036 | 199.50 | 21.7 |
| 19.5 | -0.10 | -0.10 | -0.14 | 1.57 | 1.57 | 1.71 | 0.868 | 0.931 | 183.96 | 20.3 |
| 20.0 | 0.00 | 0.00 | 0.33 | 1.41 | 1.41 | 1.45 | 0.877 | 0.812 | 164.65 | 16.3 |
| 20.5 | -0.04 | -0.04 | -0.05 | 1.50 | 1.50 | 1.72 | 0.876 | 0.900 | 186.90 | 19.1 |
| 21.0 | 0.18 | 0.18 | -0.03 | 1.30 | 1.30 | 1.47 | 0.857 | 0.790 | 168.25 | 15.8 |
| 21.5 | 0.05 | 0.05 | -0.06 | 1.30 | 1.30 | 1.53 | 0.834 | 0.826 | 179.89 | 17.5 |
| 22.0 | 0.11 | 0.11 | -0.33 | 1.23 | 1.23 | 1.42 | 0.793 | 0.814 | 181.61 | 18.2 |
| 22.5 | -0.21 | -0.21 | -0.36 | 1.21 | 1.21 | 1.14 | 0.690 | 0.858 | 195.63 | 23.3 |
| 23.0 | -0.06 | -0.06 | -0.34 | 1.14 | 1.14 | 1.02 | 0.693 | 0.794 | 185.21 | 21.0 |
| 23.5 | -0.12 | -0.12 | -0.16 | 1.06 | 1.06 | 0.95 | 0.669 | 0.762 | 181.41 | 20.5 |
| 24.0 | -0.18 | -0.18 | -0.24 | 0.93 | 0.93 | 0.79 | 0.594 | 0.744 | 180.86 | 23.4 |
| 24.5 | -0.09 | -0.09 | -0.08 | 0.89 | 0.89 | 0.72 | 0.613 | 0.680 | 168.74 | 20.1 |
| 25.0 | -0.02 | -0.02 | -0.01 | 0.78 | 0.78 | 0.64 | 0.599 | 0.614 | 155.65 | 18.4 |

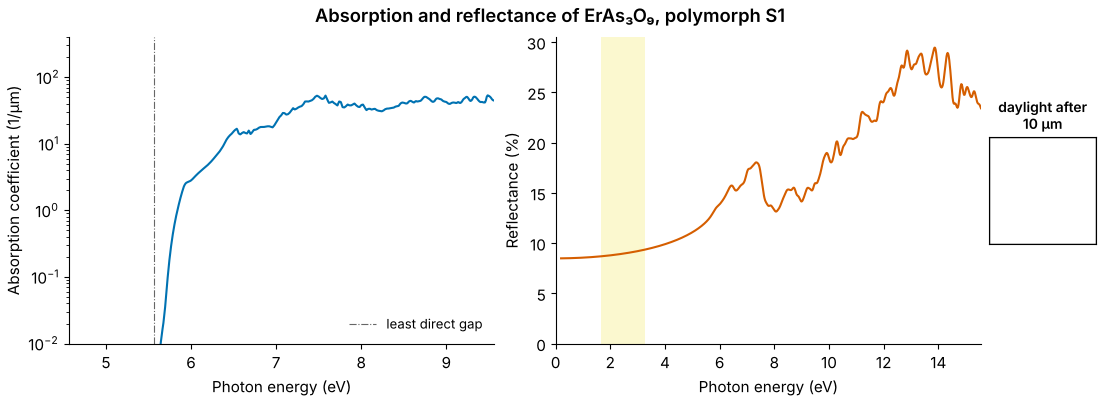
The absorption coefficient of the mean permittivity (left), and the reflectance face on as a mean over polarisations, smoothed by 0.05 eV (middle), moved up by 1.34 eV to HSE06's gap. Yellow marks the visible range. The square is the colour of daylight after 10 µm of the crystal, with no loss to reflection.

Daylight that has passed 10 µm of the crystal has the CIELAB coordinates L* 100, a* 0, b* 0, which is colourless. With no shift it has L* 100, a* 0, b* 0, which is colourless. Daylight and the eye are the CIE's standards, D65 and the observer of 1931.

These are the most prominent peaks of the mean ε₂ between bands below 16 eV, after smoothing by 0.1 eV. The shares are those of the transitions within 0.25 eV of each, by the shells on which they start and end.

| Energy (eV) | ε₂ | Largest shares |
| --- | --- | --- |
| 7.46 | 2.68 | O p → O p 36%, O p → As s 27% and O p → Er d 12% |
| 12.72 | 5.32 | O p → As p 21%, O p → O p 20% and O p → Er d 15% |

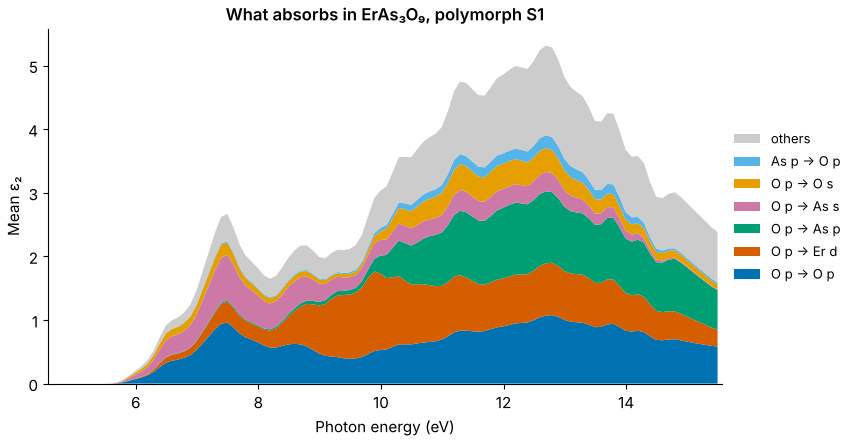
The mean ε₂, moved up by 1.34 eV to HSE06's gap, smoothed by 0.1 eV and split by the shells on which its transitions start and end. The shares are those at the coarser mesh's points, by the states' weights in the atoms' spheres.

#### Energy loss and films

A fast electron loses energy in proportion to −Im(1/ε), which peaks at a plasmon, where ε₁ passes through zero. A peak at which ε₁ stays far from zero comes from transitions between bands, and the main plasmon can lie above the range shown. Local fields, which are left out, move such peaks, and transitions above 30 eV count here only by their static part. The curve is highest near the end of its range, and isn't reliable there, since local fields can damp such a rise strongly and the calculated bands are running out.

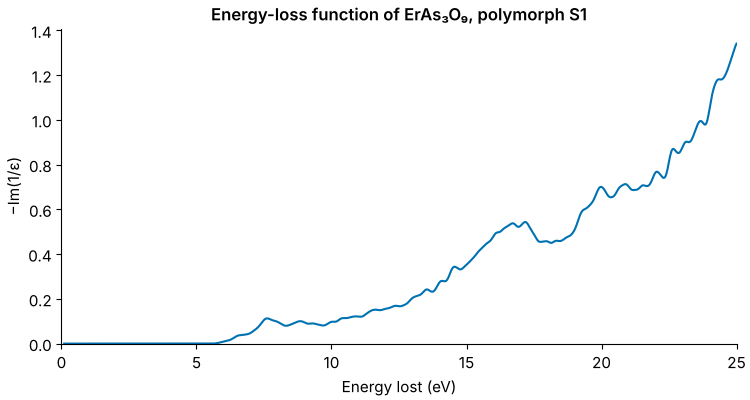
The loss function of the mean permittivity, as fast electrons would see it at small angles, moved up by 1.34 eV to HSE06's gap, smoothed by 0.1 eV.

A free-standing film of thickness d passes the share |(1 − r²) e^(iδ) / (1 − r² e^(2iδ))|² of the light, with r = (√ε − 1)/(√ε + 1) and δ = 2π √ε d/λ. The table gives it in %, for the mean permittivity.

| Wavelength (nm) | 50 nm | 200 nm | 1000 nm |
| --- | --- | --- | --- |
| 193 | 40.3 | 6.6 | 0.0 |
| 248 | 84.4 | 81.3 | 94.1 |
| 355 | 68.5 | 93.1 | 73.3 |
| 405 | 69.3 | 91.5 | 81.7 |
| 486 | 72.6 | 69.9 | 73.7 |
| 589 | 77.3 | 82.3 | 81.3 |
| 656 | 80.0 | 94.5 | 72.9 |
| 1064 | 90.2 | 77.9 | 71.7 |
| 1550 | 94.9 | 71.2 | 75.3 |
| 2500 | 97.9 | 79.6 | 71.5 |

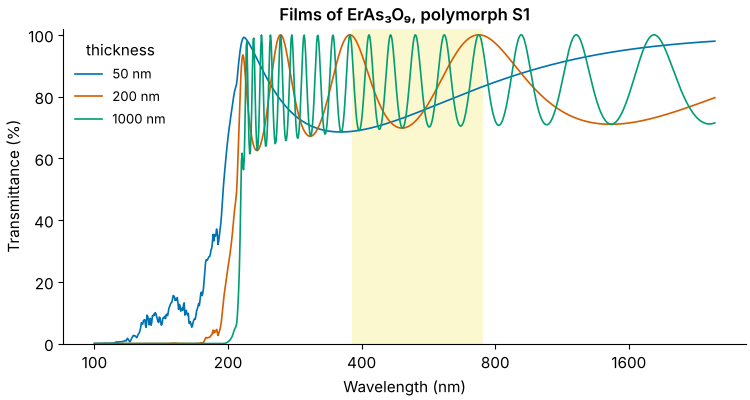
The transmittance of free-standing films of fine grains, with their interference fringes, moved up by 1.34 eV to HSE06's gap. Yellow marks the visible range.

#### Refractive index

Under the gap the principal indices are the roots of the tensor's eigenvalues, and the birefringence is the greatest less the least. The lattice's part, which lowers the index in the infrared, is left out.

| Wavelength (nm) | Least | Middle | Greatest | Mean | Birefringence |
| --- | --- | --- | --- | --- | --- |
| 248 | 1.948 | 2.022 | 2.022 | 1.997 | 0.073 |
| 355 | 1.852 | 1.910 | 1.910 | 1.891 | 0.059 |
| 405 | 1.835 | 1.892 | 1.892 | 1.873 | 0.057 |
| 486 | 1.820 | 1.874 | 1.874 | 1.856 | 0.055 |
| 589 | 1.809 | 1.862 | 1.862 | 1.844 | 0.053 |
| 656 | 1.805 | 1.857 | 1.857 | 1.840 | 0.053 |
| 1064 | 1.794 | 1.845 | 1.845 | 1.828 | 0.051 |
| 1550 | 1.791 | 1.842 | 1.842 | 1.825 | 0.051 |
| 2500 | 1.789 | 1.840 | 1.840 | 1.823 | 0.051 |
| 5000 | 1.788 | 1.839 | 1.839 | 1.822 | 0.050 |

The Abbe number is (n₅₈₉ − 1)/(n₄₈₆ − n₆₅₆) = 0.8444/0.01614 = 52. Infrared phonons and excitons, which are missing, would both lower it.

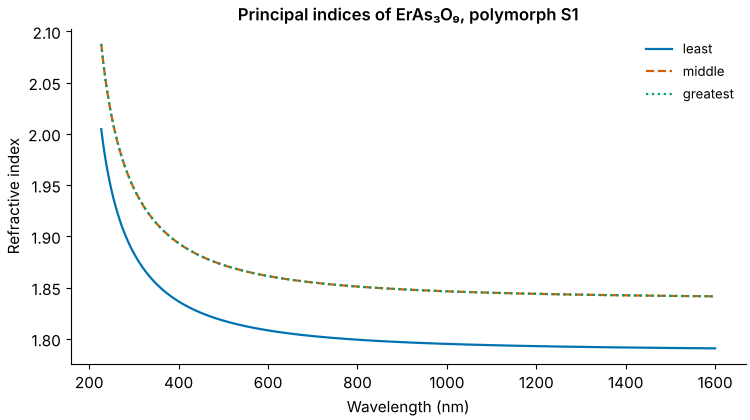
The three principal refractive indices where the crystal doesn't absorb by direct transitions, moved up by 1.34 eV to HSE06's gap. The lattice's part is left out.

Up to 4.17 eV the mean permittivity fits Sellmeier's form n² = 1.9392 + 1.3796 λ²/(λ² − 0.01981), with λ in µm, and misses by 1.8e-04 as a root mean square. From it come the group index, n − λ dn/dλ, and the dispersion of the group velocity, λ³/(2πc²) d²n/dλ². The lattice's part, which turns the dispersion negative in the infrared, is left out.

| Wavelength (nm) | Index | Group index | Dispersion (fs²/mm) |
| --- | --- | --- | --- |
| 355 | 1.891 | 2.052 | 371 |
| 405 | 1.873 | 1.988 | 288 |
| 486 | 1.856 | 1.930 | 213 |
| 589 | 1.845 | 1.893 | 161 |
| 656 | 1.840 | 1.878 | 140 |
| 1064 | 1.828 | 1.842 | 79 |
| 1550 | 1.825 | 1.831 | 53 |
| 2500 | 1.823 | 1.825 | 32 |

#### Excitons

The gap is indirect, so this is the exciton between the two band edges, and not the one that light makes directly. The band structure's run gave the edges' curvatures along x, y and z, as inverse masses in units of the free electron's: 0.136, 0.115, 0.273 for holes and 2.373, 2.373, 1.711 for electrons. Their means are 0.175 and 2.152, so the reduced mass is μ = 1/(0.175 + 2.152) = 0.430. With the electronic permittivity ε = 3.32, the hydrogen model binds an exciton by 13.606 eV × μ/ε² = 531 meV, at a radius of 0.529 Å × ε/μ = 4.1 Å. That radius is under 8 Å, the least at which the model is trusted here, so the number only says that the exciton is tightly bound.

#### Error bars

Each value was found again from the coarser mesh's spectrum, and with the gap raised by its own error bar. Its error bar is the root of the sum of the two changes' squares. That covers the sampling of the Brillouin zone alone. The last column has each value with r²SCAN+rVV10's own gap, and so shows how much it hangs on the functional. Neither covers excitons, local fields or the lattice's motion.

|  | Finer mesh | Coarser mesh | Gap raised by its error bar | ± | With no shift |
| --- | --- | --- | --- | --- | --- |
| Mean electronic permittivity after the shift | 3.319 | 3.315 | 3.315 | 0.005 | 3.612 |
| Least principal permittivity | 3.197 | 3.193 | 3.194 | 0.005 | 3.467 |
| Greatest principal permittivity | 3.379 | 3.376 | 3.376 | 0.005 | 3.685 |
| Mean index at 589 nm | 1.8444 | 1.8435 | 1.8434 | 0.0014 | 1.9361 |
| Birefringence at 589 nm without local fields | 0.0531 | 0.0533 | 0.0530 | 0.0002 | 0.0621 |
| Abbe number | 52.3 | 52.4 | 52.5 | 0.2 | 35.6 |
| Energy at which absorption first reaches 1 per µm (eV) | 5.840 | 5.888 | 5.857 | 0.051 | 4.521 |
| Absorption 0.5 eV above the least direct gap (1/µm) | 3.42 | 3.42 | 3.43 | 0.01 | 2.63 |
| Absorption 1 eV above the least direct gap (1/µm) | 14.12 | 16.88 | 13.97 | 2.77 | 10.95 |
| Reflectance at 589 nm (%) | 8.81 | 8.80 | 8.80 | 0.02 | 10.17 |

The error bar of HSE06's gaps is the 0.0168 eV between its two meshes, and covers the mesh alone.

#### Limits

The least gap is 0.07 eV under the least direct one, and absorption between the two, which needs a phonon, is left out.

The shift rests on HSE06. Another hybrid can give another gap, which the error bars don't cover.

The exciton's radius is too small for the hydrogen model, so its binding is only a rough size.

Local fields differ between the axes, so they can change the birefringence by far more than its error bar here. A self-consistent response to a field includes them, and this spectrum doesn't.



Further known sources of error: the limited number of empty bands.

## Carrier masses of ErAs3O9 (S1)

The bands are VASP's, in r²SCAN, with a Hubbard U where the polymorph has one.

The values are those of state S1, which stands for the polymorph.

### The bands

The cell, in Å, is the one relaxed in r²SCAN+rVV10, with 26 atoms. Tensors below are in its Cartesian frame, directions in square brackets are the nearest short multiples of its vectors, within 8°, and k-points are fractions of its reciprocal vectors.

```
    4.1784     2.4124     4.8976
   -4.1784     2.4124     4.8976
    0.0000    -4.8248     4.8976
```

The density was found in r²SCAN without spin–orbit coupling, in VASP, with plane waves to 500 eV on a 4×4×4 mesh. rVV10, which serves the forces, is left out.

VASP printed these iterations, with the energy, its change and the residuals:

```
       N       E                     dE             d eps       ncg     rms          rms(c)
DAV:   1    -0.312229747852E+03   -0.31223E+03   -0.54348E+00  5514   0.169E+01    0.272E+00
DAV:   2    -0.312217450560E+03    0.12297E-01   -0.43658E-01  5559   0.400E+00    0.159E+00
DAV:   3    -0.312216126555E+03    0.13240E-02   -0.10794E-01  6180   0.162E+00    0.625E-01
DAV:   4    -0.312213905379E+03    0.22212E-02   -0.20002E-02  5496   0.108E+00    0.257E-01
DAV:   5    -0.312213744050E+03    0.16133E-03   -0.23961E-03  4983   0.294E-01    0.460E-02
DAV:   6    -0.312213706952E+03    0.37098E-04   -0.14813E-04  3129   0.124E-01    0.157E-02
DAV:   7    -0.312213720112E+03   -0.13160E-04   -0.67153E-05  2553   0.868E-02    0.945E-03
DAV:   8    -0.312213721605E+03   -0.14925E-05   -0.42766E-05  2346   0.950E-02
   1 F= -.31221372E+03 E0= -.31221372E+03  d E =-.378365E-22
```

Transport needs the bands' slopes within a few kT of each edge, which a uniform mesh smooths over where a valley is narrow. So the levels were found on a 6×6×6 mesh, and its spacing was then halved, up to three times, wherever a band bends sharply near an edge. That gave 51 distinct k-points, 32 of them on the uniform mesh. 17 valence and 3 conduction bands come within 1.2 eV of the edges, and BoltzTraP2 fitted each by a Fourier series that reaches 144 Å in real space. The density, the levels and the fit took 334 s on 60 CPUs (Intel Xeon).

These are the levels in eV that VASP returned at those k-points, beginning with the nearest to either edge. V1 is the highest valence level and C1 the lowest conduction level.

| k | V3 | V2 | V1 | C1 | C2 | C3 |
| --- | --- | --- | --- | --- | --- | --- |
| (0, 0, 0) | 1.7314 | 1.7314 | 1.8495 | 6.0990 | 6.7837 | 6.7837 |
| (0, 0.5, 0.5) | 1.7407 | 1.8176 | 1.9177 | 6.9673 | 7.1579 | 7.3708 |
| (0.167, 0.5, 0.5) | 1.7854 | 1.8019 | 1.9062 | 7.0181 | 7.1618 | 7.4603 |
| (0, 0, 0.042) | 1.7271 | 1.7342 | 1.8494 | 6.1128 | 6.7870 | 6.7902 |
| (0, 0.333, 0.5) | 1.7471 | 1.7923 | 1.9026 | 6.9798 | 7.1038 | 7.3512 |
| (0.042, 0.042, 0.042) | 1.7338 | 1.7338 | 1.8448 | 6.1172 | 6.7902 | 6.7902 |
| (0, 0.042, 0.042) | 1.7291 | 1.7344 | 1.8479 | 6.1188 | 6.7874 | 6.7942 |
| (0, 0.333, −0.333) | 1.7600 | 1.7757 | 1.8953 | 6.9949 | 7.1785 | 7.2487 |
| (0.167, 0.5, −0.333) | 1.7684 | 1.8137 | 1.8942 | 7.0384 | 7.2293 | 7.3222 |
| (0.167, 0.333, −0.333) | 1.7563 | 1.8154 | 1.8874 | 7.0089 | 7.2075 | 7.3547 |
| (0.167, 0.333, 0.5) | 1.7537 | 1.8063 | 1.8863 | 6.9574 | 7.1194 | 7.4086 |
| (0, 0.167, 0.5) | 1.7611 | 1.7726 | 1.8778 | 6.8940 | 7.1282 | 7.2506 |
| (0.167, 0.5, −0.167) | 1.7591 | 1.7834 | 1.8765 | 7.0025 | 7.1653 | 7.2472 |
| (0.167, −0.333, −0.333) | 1.7923 | 1.8142 | 1.8758 | 6.9816 | 7.1431 | 7.3278 |
| (0.167, 0.167, 0.5) | 1.7383 | 1.8098 | 1.8750 | 6.8694 | 7.1947 | 7.2067 |
| (0.167, 0.167, −0.333) | 1.7710 | 1.8064 | 1.8747 | 6.9008 | 7.1173 | 7.2853 |
| (0, 0.333, 0.333) | 1.7516 | 1.7897 | 1.8739 | 6.8820 | 6.9405 | 7.3914 |
| (0.333, 0.5, −0.333) | 1.7471 | 1.8623 | 1.8673 | 7.0871 | 7.3509 | 7.4154 |
| (0, 0.167, −0.333) | 1.7661 | 1.7954 | 1.8668 | 6.8529 | 7.0740 | 7.1609 |
| (0, 0, 0.5) | 1.7723 | 1.7778 | 1.8653 | 6.8334 | 7.1672 | 7.1868 |
| (0.333, 0.333, −0.333) | 1.7636 | 1.8629 | 1.8652 | 7.0517 | 7.3356 | 7.4567 |
| (0.333, 0.5, 0.5) | 1.7722 | 1.8244 | 1.8641 | 7.0595 | 7.2997 | 7.5024 |
| (0, 0, 0.083) | 1.7260 | 1.7414 | 1.8491 | 6.1530 | 6.7969 | 6.8092 |
| (0.167, 0.333, −0.167) | 1.7727 | 1.7919 | 1.8595 | 6.9218 | 7.0196 | 7.2650 |
| (0, 0.083, −0.083) | 1.7290 | 1.7616 | 1.8510 | 6.2323 | 6.8079 | 6.8560 |
| (0, 0, 0.333) | 1.7809 | 1.7884 | 1.8501 | 6.6878 | 6.9962 | 7.0800 |
| (0.333, 0.333, 0.5) | 1.7491 | 1.8345 | 1.8484 | 6.9881 | 7.2766 | 7.3159 |
| (0.083, 0.083, −0.083) | 1.7584 | 1.7607 | 1.8476 | 6.2801 | 6.8124 | 6.8881 |
| (0.083, 0.083, 0.083) | 1.7403 | 1.7403 | 1.8307 | 6.1698 | 6.8091 | 6.8091 |
| (0, 0.167, 0.333) | 1.7624 | 1.7739 | 1.8464 | 6.6975 | 6.9416 | 7.1450 |
| (0, 0, 0.167) | 1.7604 | 1.7606 | 1.8459 | 6.3001 | 6.8359 | 6.8794 |
| (0, 0.083, −0.167) | 1.7552 | 1.7912 | 1.8459 | 6.3933 | 6.8463 | 6.9388 |
| (0, 0.083, 0.083) | 1.7311 | 1.7437 | 1.8429 | 6.1759 | 6.7978 | 6.8253 |
| (0, 0, 0.25) | 1.7755 | 1.7869 | 1.8426 | 6.5000 | 6.9007 | 6.9779 |
| (0.083, 0.083, −0.167) | 1.7761 | 1.7963 | 1.8422 | 6.4563 | 6.8528 | 6.9826 |
| (0.167, 0.333, 0.333) | 1.7636 | 1.7790 | 1.8407 | 6.7696 | 7.0008 | 7.1980 |
| (0, 0.167, −0.167) | 1.7511 | 1.8207 | 1.8362 | 6.5514 | 6.8847 | 7.0216 |
| (0, 0.083, 0.167) | 1.7349 | 1.7651 | 1.8362 | 6.2946 | 6.8283 | 6.8850 |
| (0, 0.083, 0.25) | 1.7602 | 1.7827 | 1.8348 | 6.4764 | 6.8882 | 6.9750 |
| (0.5, 0.5, 0.5) | 1.7614 | 1.8281 | 1.8281 | 7.0677 | 7.4407 | 7.4407 |
| (0.083, 0.083, 0.25) | 1.7510 | 1.7741 | 1.8253 | 6.4290 | 6.9066 | 6.9199 |
| (0.083, 0.083, 0.167) | 1.7287 | 1.7549 | 1.8228 | 6.2629 | 6.8433 | 6.8458 |
| (0.167, 0.167, 0.333) | 1.7395 | 1.7936 | 1.8215 | 6.6223 | 7.0039 | 7.0194 |
| (0, 0.167, 0.167) | 1.7477 | 1.7788 | 1.8202 | 6.3773 | 6.8354 | 6.9475 |
| (0.167, 0.167, −0.167) | 1.8026 | 1.8108 | 1.8163 | 6.6812 | 6.8917 | 7.1425 |
| (0.333, 0.333, 0.333) | 1.7402 | 1.8089 | 1.8089 | 6.8360 | 7.1527 | 7.1527 |
| (0.083, 0.167, 0.167) | 1.7423 | 1.7633 | 1.8059 | 6.3235 | 6.8470 | 6.8916 |
| (0.167, 0.167, 0.25) | 1.7312 | 1.7761 | 1.7924 | 6.4674 | 6.9237 | 6.9416 |
| (0.167, 0.25, 0.25) | 1.7373 | 1.7803 | 1.7918 | 6.5468 | 6.9397 | 7.0035 |
| (0.25, 0.25, 0.25) | 1.7242 | 1.7872 | 1.7872 | 6.6007 | 7.0006 | 7.0006 |
| (0.167, 0.167, 0.167) | 1.7619 | 1.7619 | 1.7788 | 6.3567 | 6.8832 | 6.8832 |

BoltzTraP2 returned 1.9177 eV for the valence band's top and 6.0990 eV for the conduction band's bottom. Their difference is a gap of 4.181 eV, against 4.155 eV in the run that relaxed the cell, which had rVV10 and other settings. The gap is left as it is, with no hybrid's correction.

A series can swing between its points, so 40 further k-points beside the edges were calculated and kept out of the fit:

| k | V1 calculated | V1 fitted | C1 calculated | C1 fitted |
| --- | --- | --- | --- | --- |
| (0.007, 0.012, −0.005) | 1.8494 | 1.8495 | 6.1008 | 6.1008 |
| (−0.019, 0.009, 0.026) | 1.8498 | 1.8498 | 6.1098 | 6.1098 |
| (0.047, −0.032, 0.016) | 1.8503 | 1.8502 | 6.1320 | 6.1320 |
| (−0.038, −0.059, 0.068) | 1.8510 | 1.8513 | 6.1905 | 6.1905 |
| (0.007, 0.012, 0.162) | 1.8448 | 1.8448 | 6.2792 | 6.2791 |
| (−0.019, 0.009, 0.193) | 1.8446 | 1.8447 | 6.3698 | 6.3698 |
| (0.047, −0.032, 0.183) | 1.8422 | 1.8418 | 6.3525 | 6.3527 |
| (−0.038, −0.059, 0.235) | 1.8420 | 1.8449 | 6.5471 | 6.5464 |
| (0.007, 0.178, 0.162) | 1.8185 | 1.8193 | 6.3807 | 6.3807 |
| (−0.019, 0.175, 0.193) | 1.8144 | 1.8188 | 6.4547 | 6.4584 |
| (0.047, 0.135, 0.183) | 1.8184 | 1.8189 | 6.3251 | 6.3247 |
| (−0.038, 0.108, 0.235) | 1.8313 | 1.8311 | 6.4974 | 6.5001 |
| (0.007, 0.178, −0.171) | 1.8335 | 1.8359 | 6.5872 | 6.5867 |
| (−0.019, 0.175, −0.141) | 1.8388 | 1.8381 | 6.5199 | 6.5200 |
| (0.047, 0.135, −0.15) | 1.8412 | 1.8390 | 6.4653 | 6.4660 |
| (−0.038, 0.108, −0.099) | 1.8488 | 1.8487 | 6.3081 | 6.3081 |
| (0.007, 0.345, 0.495) | 1.9040 | 1.9042 | 6.9772 | 6.9782 |
| (−0.019, 0.342, −0.474) | 1.9049 | 1.9048 | 6.9923 | 6.9937 |
| (0.047, 0.301, −0.484) | 1.8977 | 1.8992 | 6.9678 | 6.9638 |
| (−0.038, 0.274, −0.432) | 1.8939 | 1.8944 | 6.9942 | 6.9936 |
| (0.007, 0.345, −0.338) | 1.8973 | 1.8976 | 7.0005 | 6.9999 |
| (−0.019, 0.342, −0.307) | 1.8929 | 1.8929 | 6.9853 | 6.9861 |
| (0.047, 0.301, −0.317) | 1.8882 | 1.8879 | 6.9714 | 6.9728 |
| (−0.038, 0.274, −0.265) | 1.8746 | 1.8711 | 6.9097 | 6.9076 |
| (0.007, −0.488, 0.495) | 1.9177 | 1.9176 | 6.9679 | 6.9681 |
| (−0.019, −0.491, −0.474) | 1.9170 | 1.9174 | 6.9680 | 6.9696 |
| (0.047, 0.468, −0.484) | 1.9163 | 1.9171 | 6.9748 | 6.9777 |
| (−0.038, 0.441, −0.432) | 1.9136 | 1.9142 | 6.9881 | 6.9913 |
| (0.174, 0.178, 0.162) | 1.7768 | 1.7780 | 6.3709 | 6.3707 |
| (0.148, 0.175, 0.193) | 1.7822 | 1.7821 | 6.3793 | 6.3792 |
| (0.214, 0.135, 0.183) | 1.7872 | 1.7885 | 6.4096 | 6.4095 |
| (0.129, 0.108, 0.235) | 1.8097 | 1.8095 | 6.4030 | 6.4032 |
| (0.174, −0.488, 0.495) | 1.9054 | 1.9047 | 7.0224 | 7.0221 |
| (0.148, −0.491, −0.474) | 1.9096 | 1.9092 | 7.0120 | 7.0150 |
| (0.214, 0.468, −0.484) | 1.8957 | 1.8939 | 7.0338 | 7.0301 |
| (0.129, 0.441, −0.432) | 1.9080 | 1.9083 | 7.0143 | 7.0148 |
| (0.174, −0.488, −0.338) | 1.8939 | 1.8934 | 7.0383 | 7.0389 |
| (0.148, −0.491, −0.307) | 1.8915 | 1.8927 | 7.0288 | 7.0295 |
| (0.214, 0.468, −0.317) | 1.8855 | 1.8853 | 7.0630 | 7.0583 |
| (0.129, 0.441, −0.265) | 1.8867 | 1.8881 | 7.0267 | 7.0240 |

Over all the bands, weighted by how near each level is to its edge, the root mean square miss is 1.9 meV. The series doesn't overshoot the calculated edges.

### Valleys and band edges

A valley is a minimum of a band's distance from the gap. Minima with a barrier of under 15 meV between them count as one valley, which is placed at a point of symmetry if it holds one, and its depth is that of its lowest point. These lie within 0.3 eV of their edge. Copies are those that symmetry makes, less any that are joined in that way, and more copies or bands hold more carriers at the same energy.

| Carriers | k | Depth (eV) | Copies | Bands |
| --- | --- | --- | --- | --- |
| holes | (0.5, 0, 0.5) | 0.000 | 3 | 1 |
| holes | (0.35, −0.35, 0.35) | 0.052 | 1 | 1 |
| holes | (0.183, 0.183, −0.183) | 0.113 | 6 | 1 |
| holes | (0.5, 0.5, 0.5) | 0.156 | 1 | 1 |
| holes | (0.183, 0.233, −0.133) | 0.162 | 1 | 1 |
| holes | (0, 0, 0) | 0.204 | 1 | 1 |
| electrons | (0, 0, 0) | 0.000 | 1 | 1 |

The highest valence band is 0.14 eV wide among the calculated points, and the lowest conduction band 0.99 eV.

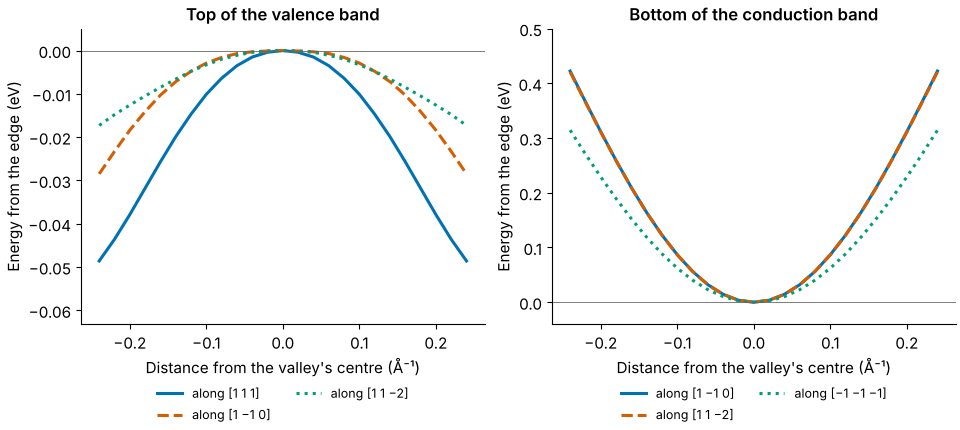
The interpolated bands of ErAs3O9 (S1) near each edge, in r²SCAN, along the three principal axes of that side's conductivity. Thick lines are the band at the edge, and thin ones any of the next three that come into view. The two panels have their own scales.

The band at the holes' edge, in eV from that edge, through k = (0.5, 0, 0.5):

| Distance (Å⁻¹) | Along [1 1 1] | Along [1 −1 0] | Along [1 1 −2] |
| --- | --- | --- | --- |
| −0.24 | −0.0486 | −0.0285 | −0.0173 |
| −0.22 | −0.0436 | −0.0233 | −0.0148 |
| −0.20 | −0.0379 | −0.0184 | −0.0126 |
| −0.18 | −0.0318 | −0.0141 | −0.0105 |
| −0.16 | −0.0257 | −0.0103 | −0.0085 |
| −0.14 | −0.0199 | −0.0072 | −0.0066 |
| −0.12 | −0.0147 | −0.0048 | −0.0048 |
| −0.10 | −0.0101 | −0.0029 | −0.0033 |
| −0.08 | −0.0064 | −0.0016 | −0.0020 |
| −0.06 | −0.0035 | −0.0007 | −0.0011 |
| −0.04 | −0.0015 | −0.0003 | −0.0004 |
| −0.02 | −0.0004 | −0.0001 | −0.0001 |
| 0.00 | 0.0000 | 0.0000 | 0.0000 |
| 0.02 | −0.0004 | −0.0001 | −0.0001 |
| 0.04 | −0.0015 | −0.0003 | −0.0004 |
| 0.06 | −0.0035 | −0.0007 | −0.0011 |
| 0.08 | −0.0064 | −0.0016 | −0.0020 |
| 0.10 | −0.0101 | −0.0029 | −0.0033 |
| 0.12 | −0.0147 | −0.0048 | −0.0048 |
| 0.14 | −0.0199 | −0.0072 | −0.0066 |
| 0.16 | −0.0257 | −0.0103 | −0.0085 |
| 0.18 | −0.0318 | −0.0141 | −0.0105 |
| 0.20 | −0.0379 | −0.0184 | −0.0126 |
| 0.22 | −0.0436 | −0.0233 | −0.0148 |
| 0.24 | −0.0486 | −0.0285 | −0.0173 |

Its rise is its mean move away from the gap at ±0.04 Å⁻¹, and a parabola has m/mₑ = 3.81 eV Å² × k² over that rise. These masses are the fitted series' at this one point, and the next section's average over all the warm carriers. A rise that is smaller than the fit's miss of 1.9 meV gives only a rough one.

| Along | Rise (meV) | Mass (mₑ) |
| --- | --- | --- |
| [1 1 1] | 1.50 | 4.1 |
| [1 −1 0] | 0.30 | 20 |
| [1 1 −2] | 0.40 | 15 |

The band at the electrons' edge, in eV from that edge, through k = (0, 0, 0):

| Distance (Å⁻¹) | Along [1 −1 0] | Along [1 1 −2] | Along [−1 −1 −1] |
| --- | --- | --- | --- |
| −0.24 | 0.4225 | 0.4207 | 0.3145 |
| −0.22 | 0.3665 | 0.3654 | 0.2708 |
| −0.20 | 0.3117 | 0.3111 | 0.2290 |
| −0.18 | 0.2591 | 0.2587 | 0.1894 |
| −0.16 | 0.2096 | 0.2093 | 0.1525 |
| −0.14 | 0.1640 | 0.1637 | 0.1187 |
| −0.12 | 0.1228 | 0.1227 | 0.0884 |
| −0.10 | 0.0868 | 0.0867 | 0.0622 |
| −0.08 | 0.0563 | 0.0563 | 0.0403 |
| −0.06 | 0.0320 | 0.0320 | 0.0229 |
| −0.04 | 0.0144 | 0.0144 | 0.0102 |
| −0.02 | 0.0036 | 0.0036 | 0.0026 |
| 0.00 | 0.0000 | 0.0000 | 0.0000 |
| 0.02 | 0.0036 | 0.0036 | 0.0026 |
| 0.04 | 0.0144 | 0.0144 | 0.0102 |
| 0.06 | 0.0320 | 0.0320 | 0.0229 |
| 0.08 | 0.0563 | 0.0563 | 0.0403 |
| 0.10 | 0.0868 | 0.0867 | 0.0622 |
| 0.12 | 0.1228 | 0.1227 | 0.0884 |
| 0.14 | 0.1640 | 0.1637 | 0.1187 |
| 0.16 | 0.2096 | 0.2093 | 0.1525 |
| 0.18 | 0.2591 | 0.2587 | 0.1894 |
| 0.20 | 0.3117 | 0.3111 | 0.2290 |
| 0.22 | 0.3665 | 0.3654 | 0.2708 |
| 0.24 | 0.4225 | 0.4207 | 0.3145 |

Its rises and masses are found in the same way.

| Along | Rise (meV) | Mass (mₑ) |
| --- | --- | --- |
| [1 −1 0] | 14.40 | 0.42 |
| [1 1 −2] | 14.40 | 0.42 |
| [−1 −1 −1] | 10.20 | 0.60 |

### Effective masses

The mass that counts for conduction averages over every valley and band that the carriers occupy. With one time τ between collisions, σ = ne²τ/m, so the calculated σ/τ and n give the tensor 1/m without any knowledge of τ.

For holes at 300 K, BoltzTraP2 returned these densities and conductivities, with σ/τ in 10¹⁶ S/(m s):

| Fermi level into the band (eV) | Holes per cm³ | xx | xy | xz | yy | yz | zz |
| --- | --- | --- | --- | --- | --- | --- | --- |
| −0.300 | 1.42×10¹⁶ | 0.0032 | 0.0000 | 0.0000 | 0.0032 | 0.0000 | 0.0045 |
| −0.280 | 3.09×10¹⁶ | 0.0069 | 0.0000 | 0.0000 | 0.0069 | 0.0000 | 0.0098 |
| −0.260 | 6.69×10¹⁶ | 0.0150 | 0.0000 | 0.0000 | 0.0150 | 0.0000 | 0.0213 |
| −0.240 | 1.45×10¹⁷ | 0.0325 | 0.0000 | 0.0000 | 0.0325 | 0.0000 | 0.0461 |
| −0.220 | 3.14×10¹⁷ | 0.0705 | 0.0000 | 0.0000 | 0.0705 | 0.0000 | 0.1000 |
| −0.200 | 6.82×10¹⁷ | 0.1528 | 0.0000 | 0.0000 | 0.1528 | 0.0000 | 0.2167 |
| −0.180 | 1.48×10¹⁸ | 0.3310 | 0.0000 | 0.0000 | 0.3310 | 0.0000 | 0.4697 |
| −0.160 | 3.20×10¹⁸ | 0.7172 | 0.0000 | 0.0000 | 0.7172 | 0.0000 | 1.0174 |
| −0.140 | 6.93×10¹⁸ | 1.5530 | 0.0000 | 0.0000 | 1.5530 | 0.0000 | 2.2021 |
| −0.120 | 1.50×10¹⁹ | 3.3582 | 0.0000 | 0.0000 | 3.3582 | 0.0000 | 4.7583 |
| −0.100 | 3.24×10¹⁹ | 7.2419 | 0.0000 | 0.0000 | 7.2419 | 0.0000 | 10.2445 |
| −0.080 | 6.96×10¹⁹ | 15.5245 | 0.0000 | 0.0000 | 15.5245 | 0.0000 | 21.8861 |

Between those rows, the 1.0×10¹⁷ holes per cm³ of a net doping of 10¹⁷ have this σ/τ, in the same unit:

```
    0.022406     0.000000     0.000000
    0.000000     0.022406     0.000000
    0.000000     0.000000     0.031800
```

Dividing by ne²/mₑ = 0.2818, also in that unit, gives 1/m in 1/mₑ:

```
    0.07951     0.00000     0.00000
    0.00000     0.07951     0.00000
    0.00000     0.00000     0.11285
```

Its principal masses are 8.9 along [1 1 1], 13 along [1 1 −2] and 13 along [1 −1 0]. The conductivity mass of grains side by side is their harmonic mean, 11.0 mₑ. The Fermi level lies 0.250 eV from the edge, inside the gap, where one parabolic band of free electrons would hold 1.61×10¹⁵ per cm³. The density-of-states mass is therefore (1.00×10¹⁷/1.61×10¹⁵)^(2/3) = 15.7 mₑ.

With four different tenths of the k-points left out of the fit, though never the two at the edges, the conductivity mass is 11.66, 11.14, 10.86 and 10.14. Its largest change, 0.89 mₑ, is taken as the error from the sampling.

For electrons at 300 K, BoltzTraP2 returned these densities and conductivities, with σ/τ in 10¹⁶ S/(m s):

| Fermi level into the band (eV) | Electrons per cm³ | xx | xy | xz | yy | yz | zz |
| --- | --- | --- | --- | --- | --- | --- | --- |
| −0.170 | 1.19×10¹⁶ | 0.0748 | 0.0000 | 0.0000 | 0.0748 | 0.0000 | 0.0530 |
| −0.150 | 2.58×10¹⁶ | 0.1621 | 0.0000 | 0.0000 | 0.1621 | 0.0000 | 0.1148 |
| −0.130 | 5.59×10¹⁶ | 0.3509 | 0.0000 | 0.0000 | 0.3509 | 0.0000 | 0.2486 |
| −0.110 | 1.21×10¹⁷ | 0.7585 | 0.0000 | 0.0000 | 0.7585 | 0.0000 | 0.5374 |
| −0.090 | 2.60×10¹⁷ | 1.6347 | 0.0000 | 0.0000 | 1.6347 | 0.0000 | 1.1582 |
| −0.070 | 5.58×10¹⁷ | 3.4999 | 0.0000 | 0.0000 | 3.4999 | 0.0000 | 2.4798 |
| −0.050 | 1.18×10¹⁸ | 7.3935 | 0.0000 | 0.0000 | 7.3935 | 0.0000 | 5.2384 |
| −0.030 | 2.43×10¹⁸ | 15.2193 | 0.0000 | 0.0000 | 15.2193 | 0.0000 | 10.7827 |
| −0.010 | 4.80×10¹⁸ | 29.9468 | 0.0000 | 0.0000 | 29.9468 | 0.0000 | 21.2149 |
| +0.010 | 8.87×10¹⁸ | 55.1004 | 0.0000 | 0.0000 | 55.1004 | 0.0000 | 39.0255 |
| +0.030 | 1.51×10¹⁹ | 93.3731 | 0.0000 | 0.0000 | 93.3731 | 0.0000 | 66.1086 |
| +0.050 | 2.38×10¹⁹ | 145.5440 | 0.0000 | 0.0000 | 145.5440 | 0.0000 | 102.9960 |
| +0.070 | 3.49×10¹⁹ | 210.7740 | 0.0000 | 0.0000 | 210.7740 | 0.0000 | 149.0620 |
| +0.090 | 4.83×10¹⁹ | 287.5830 | 0.0000 | 0.0000 | 287.5830 | 0.0000 | 203.2240 |
| +0.110 | 6.38×10¹⁹ | 374.4950 | 0.0000 | 0.0000 | 374.4950 | 0.0000 | 264.4110 |
| +0.130 | 8.14×10¹⁹ | 470.2250 | 0.0000 | 0.0000 | 470.2250 | 0.0000 | 331.6740 |

Between those rows, the 1.0×10¹⁷ electrons per cm³ of a net doping of 10¹⁷ have this σ/τ, in the same unit:

```
    0.6281     0.0000     0.0000
    0.0000     0.6281     0.0000
    0.0000     0.0000     0.4450
```

Dividing by ne²/mₑ = 0.2818, also in that unit, gives 1/m in 1/mₑ:

```
    2.229     0.000     0.000
    0.000     2.229     0.000
    0.000     0.000     1.579
```

Its principal masses are 0.45 along [1 1 −2], 0.45 along [1 −1 0] and 0.63 along [1 1 1]. The conductivity mass of grains side by side is their harmonic mean, 0.497 mₑ. The Fermi level lies 0.115 eV from the edge, inside the gap, where one parabolic band of free electrons would hold 2.93×10¹⁷ per cm³. The density-of-states mass is therefore (1.00×10¹⁷/2.93×10¹⁷)^(2/3) = 0.488 mₑ.

With four different tenths of the k-points left out of the fit, though never the two at the edges, the conductivity mass is 0.4974, 0.4968, 0.4968 and 0.4968. Its largest change, 4.5×10⁻⁴ mₑ, is taken as the error from the sampling. BoltzTraP2's four fits and sums, for both carriers, took 22 s on 4 CPUs (Intel Xeon).

Hotter carriers reach further from the edge, where a band is no longer a parabola and other valleys begin:

| Carriers | T (K) | Lightest | Middle | Heaviest | Conductivity mass | Density-of-states mass |
| --- | --- | --- | --- | --- | --- | --- |
| holes | 300 | 8.86 | 12.6 | 12.6 | 11.0 | 15.7 |
| holes | 600 | 17.0 | 19.8 | 19.8 | 18.8 | 14.9 |
| holes | 900 | 25.5 | 26.2 | 26.2 | 26.0 | 13.8 |
| electrons | 300 | 0.449 | 0.449 | 0.633 | 0.497 | 0.488 |
| electrons | 600 | 0.478 | 0.478 | 0.677 | 0.530 | 0.504 |
| electrons | 900 | 0.515 | 0.515 | 0.731 | 0.571 | 0.524 |

### The undoped crystal

A band holds carriers as N = 2(m kT/2πħ²)^(3/2) levels at its edge would, with m the density-of-states mass above. Heat then excites nᵢ = √(N_c N_v) exp(−E_g/2kT) of each kind. The gap is 4.181 eV, as these bands have it, with no hybrid's correction, which may make nᵢ too high, and is kept at its value for atoms at rest.

| T (K) | N_c (per cm³) | N_v (per cm³) | E_g/2kT | nᵢ (per cm³) | Fermi level above the valence top (eV) |
| --- | --- | --- | --- | --- | --- |
| 300 | 8.55×10¹⁸ | 1.56×10²¹ | 80.87 | 8.74×10⁻¹⁶ | 2.158 |
| 600 | 2.54×10¹⁹ | 4.08×10²¹ | 40.43 | 885 | 2.222 |
| 900 | 4.94×10¹⁹ | 6.71×10²¹ | 26.96 | 1.13×10⁹ | 2.281 |

### The Hall effect

With one kind of carrier alone, a Hall measurement gives n/r in place of the carriers' density n. With one time between collisions, the factor r is 1 for a single parabolic band, and departs from it where bands are warped or where light and heavy carriers conduct together. The sums were taken on a mesh of 75×75×75. For each carrier, S is the sum of v²(−∂f/∂E) along an axis, in 1/mₑ, and A is that of the slopes times the band's curvature in the plane of two axes, in 1/mₑ². For a field along axis 3, r₃ = A₁₂/(S₁S₂), and likewise for the others. None is given where the carriers would have to move along an axis with a mass over 3, since they would hop. A time that changes with energy would raise r. The fit and these sums took 23 s on 16 CPUs (AMD EPYC).

For electrons, axes 1, 2 and 3 lie along (−0.71, 0.71, 0.00), (0.71, 0.71, 0.00) and [1 1 1].

| T (K) | Per cm³ | S₁ | S₂ | S₃ | A₂₃ | A₁₃ | A₁₂ | r₁ | r₂ | r₃ |
| --- | --- | --- | --- | --- | --- | --- | --- | --- | --- | --- |
| 300 | 10¹⁷ | 2.228 | 2.228 | 1.580 | 3.525 | 3.525 | 4.973 | 1.00 | 1.00 | 1.00 |
| 300 | 10¹⁹ | 2.201 | 2.201 | 1.560 | 3.439 | 3.439 | 4.854 | 1.00 | 1.00 | 1.00 |
| 300 | 10²⁰ | 2.020 | 2.020 | 1.423 | 2.879 | 2.879 | 4.086 | 1.00 | 1.00 | 1.00 |
| 600 | 10¹⁷ | 2.092 | 2.092 | 1.478 | 3.113 | 3.113 | 4.406 | 1.01 | 1.01 | 1.01 |
| 600 | 10¹⁹ | 2.075 | 2.075 | 1.465 | 3.060 | 3.060 | 4.333 | 1.01 | 1.01 | 1.01 |
| 600 | 10²⁰ | 1.937 | 1.937 | 1.361 | 2.659 | 2.659 | 3.782 | 1.01 | 1.01 | 1.01 |
| 900 | 10¹⁷ | 1.942 | 1.942 | 1.368 | 2.714 | 2.714 | 3.851 | 1.02 | 1.02 | 1.02 |
| 900 | 10¹⁹ | 1.927 | 1.927 | 1.357 | 2.675 | 2.675 | 3.798 | 1.02 | 1.02 | 1.02 |
| 900 | 10²⁰ | 1.808 | 1.808 | 1.270 | 2.363 | 2.363 | 3.363 | 1.03 | 1.03 | 1.03 |

### Limits

A mass's error bar is its largest change when a tenth of the k-points is left out of the fit. That covers the sampling alone, and not the functional or the model. Two of the holes' bands meet within 0.1 eV of the edge. The series rounds such a crossing, which can move the mass by more than its error bar. The 4f electrons are held in the core, so their levels and moments, which may trap or scatter carriers, are left out. No Boltzmann mobility is given for holes. The holes' conductivity mass is over 3 electron masses, so they would go only about an atomic spacing between collisions, and band transport doesn't describe them. No Boltzmann mobility is given for electrons. The scattering wasn't calculated. Whether the crystal can be doped is a question for its defects.
